# Simulated properties of TaVCu18As3PO24, polymorph S51 (part 1 of 4)

The nominal charges in TaVCu18As3PO24 are Ta +5, V +5, Cu +1, As +5, P +5 and O -2. A structure search gave the polymorphs and their orderings their names. “The learned potential” is the interatomic potential of that search. PET-MAD and PET-OMat are open learned potentials, and are named wherever they're used. These logs supplement a report on the compound, whose other calculations supply the inputs that aren't derived here.

S39, an ordered state of polymorph S51, as relaxed in r²SCAN+rVV10 with no U, in fractional coordinates:
P1; a 8.216, b 8.276, c 9.590, α 105.7, β 104.1, γ 109.6
Ta 0.854 0.160 0.508
V 0.168 0.854 0.019
Cu 0.425 0.050 0.853
Cu 0.723 0.752 0.352
Cu 0.600 0.964 0.681
Cu 0.294 0.257 0.173
Cu 0.017 0.015 0.776
Cu 0.087 0.386 0.840
Cu 0.765 0.732 0.865
Cu 0.053 0.417 0.343
Cu 0.937 0.638 0.691
Cu 0.630 0.932 0.179
Cu 0.339 0.668 0.763
Cu 0.661 0.335 0.250
Cu 0.351 0.679 0.269
Cu 0.380 0.079 0.343
Cu 0.258 0.281 0.660
Cu 0.965 0.590 0.176
Cu 0.682 0.356 0.771
Cu 0.011 0.003 0.254
As 0.496 0.513 0.010
As 0.523 0.502 0.516
As 0.183 0.822 0.517
P 0.837 0.189 0.010
O 0.776 0.940 0.541
O 0.736 0.572 0.502
O 0.242 0.061 0.991
O 0.284 0.442 0.026
O 0.481 0.354 0.844
O 0.538 0.660 0.684
O 0.655 0.528 0.172
O 0.364 0.486 0.352
O 0.121 0.613 0.536
O 0.072 0.208 0.462
O 0.570 0.725 0.997
O 0.646 0.121 0.025
O 0.825 0.042 0.861
O 0.864 0.342 0.682
O 0.985 0.206 0.155
O 0.678 0.158 0.339
O 0.450 0.289 0.528
O 0.393 0.897 0.497
O 0.895 0.379 0.994
O 0.959 0.799 0.054
O 0.156 0.685 0.854
O 0.200 0.986 0.681
O 0.331 0.856 0.179
O 0.018 0.801 0.357
Ta has 4 O at 1.86–1.89 Å; V has 4 O at 1.74–1.76 Å; Cu has 2 to 4 O at 1.87–2.37 Å (uncounted ones from 2.30); As has 4 O at 1.70–1.73 Å; P has 4 O at 1.54–1.56 Å.
By those neighbours, no two Ta share an anion; no two V share an anion; the Cu polyhedra share corners and edges with one another and form a three-dimensional network; no two As share an anion; no two P share an anion. All the bonds between cations and anions together form a three-dimensional network.

A calculation below may use another cell or other axes, or relax the structure again.

## Charges and bonding of TaVCu18As3PO24 in polymorph S51

It is one ordered structure, in space group P1.

Bader's analysis divides space at the surfaces across which the electron density has no gradient, so that each nucleus has a basin. The basins were found in the density of all electrons, rebuilt from the projector-augmented waves, with the weights of Yu and Trinkle in critic2. The smooth valence density was then added up in them, since a grid can't resolve the cusps at the nuclei.

The cell has 48 atoms, and these vectors in Å, which fix the axes x, y and z and all fractional coordinates: a₁ = (8.2155, -0.1136, 0.0204); a₂ = (-2.6615, 7.8355, 0.0909); a₃ = (-2.4000, -3.6575, 8.5336). The density is that of r²SCAN+rVV10 in VASP at 600 eV, on a 3×3×2 mesh of k-points, and is tabulated on a grid of 120×120×144 points.

```
       N       E                     dE             d eps       ncg     rms          rms(c)
DAV:   1    -0.507988190883E+03   -0.50799E+03   -0.27074E+01  8592   0.796E+01    0.322E+01
DAV:   2    -0.507924390907E+03    0.63800E-01   -0.30630E+01  6840   0.876E+01    0.434E+01
DAV:   3    -0.503165651092E+03    0.47587E+01   -0.65442E+01  7648   0.112E+02    0.233E+01
DAV:   4    -0.501466722317E+03    0.16989E+01   -0.60593E+00  8160   0.282E+01    0.201E+01
DAV:   5    -0.499698989766E+03    0.17677E+01   -0.39797E+00  8160   0.253E+01    0.886E+00
DAV:   6    -0.499823382868E+03   -0.12439E+00   -0.21909E+00  8032   0.158E+01    0.749E+00
DAV:   7    -0.499726832670E+03    0.96550E-01   -0.10912E+00  6752   0.113E+01    0.369E+00
DAV:   8    -0.499780413225E+03   -0.53581E-01   -0.42958E-01  7912   0.547E+00    0.301E+00
DAV:   9    -0.499719055281E+03    0.61358E-01   -0.33420E-01  7400   0.563E+00    0.124E+00
DAV:  10    -0.499720793348E+03   -0.17381E-02   -0.91401E-02  9536   0.237E+00    0.646E-01
DAV:  11    -0.499721077526E+03   -0.28418E-03   -0.11820E-02  7216   0.950E-01    0.482E-01
DAV:  12    -0.499721958101E+03   -0.88057E-03   -0.53356E-03  8160   0.916E-01    0.448E-01
DAV:  13    -0.499721330834E+03    0.62727E-03   -0.28028E-03  8048   0.663E-01    0.181E-01
DAV:  14    -0.499721162236E+03    0.16860E-03   -0.92166E-04  6572   0.425E-01    0.733E-02
DAV:  15    -0.499721188619E+03   -0.26383E-04   -0.50075E-04  7000   0.160E-01    0.616E-02
DAV:  16    -0.499721198752E+03   -0.10133E-04   -0.14192E-04  5994   0.823E-02
   1 F= -.49972120E+03 E0= -.49972120E+03  d E =-.105050E-13
```

This is critic2's table, with the atoms in order of atomic number. Volumes are in bohr³, each of 0.14818 Å³. The last column has the valence electrons in each basin, and the columns cp, ncp and mult, which label the sites, aren't used. Nor are Pop and Lap, the sums of the whole density and its Laplacian, which the cusps spoil.

```
* Integrated atomic properties
# Integrable properties 1 to 4
# Id   cp   ncp   Name  Z   mult     Volume            Pop             Lap          electrons
  1    1    1      O    8   --   8.20682713E+01  9.21157295E+00  1.87777712E+00  7.14933329E+00
  2    2    2      O    8   --   8.31176224E+01  9.14938660E+00 -1.55099209E-01  7.17907445E+00
  3    3    3      O    8   --   8.07409633E+01  9.06121837E+00  8.41869821E+00  7.07628597E+00
  4    4    4      O    8   --   8.27441283E+01  9.20209692E+00 -8.83591624E-01  7.17693297E+00
  5    5    5      O    8   --   7.86707702E+01  9.16597909E+00  1.02411385E+01  7.19104451E+00
  6    6    6      O    8   --   7.94669902E+01  9.16163046E+00  1.62420378E+00  7.19121803E+00
  7    7    7      O    8   --   7.81373807E+01  9.16440963E+00 -2.92175636E+00  7.19242005E+00
  8    8    8      O    8   --   7.90546875E+01  9.16449165E+00  1.21923084E+00  7.19268190E+00
  9    9    9      O    8   --   8.29210851E+01  9.15995525E+00  3.48906554E-02  7.18677572E+00
  10   10   10     O    8   --   8.06341394E+01  9.16203959E+00  5.40929058E-01  7.16256125E+00
  11   11   11     O    8   --   8.12446358E+01  9.15541809E+00  1.19887343E+00  7.18178464E+00
  12   12   12     O    8   --   8.38170922E+01  9.43350049E+00  1.85023317E+00  7.44779343E+00
  13   13   13     O    8   --   7.92098571E+01  9.64786290E+00 -8.40419254E+00  7.43237153E+00
  14   14   14     O    8   --   7.83992145E+01  9.16555962E+00  2.97617343E-01  7.16857688E+00
  15   15   15     O    8   --   8.07980175E+01  9.43811828E+00 -4.73219465E+00  7.44592077E+00
  16   16   16     O    8   --   7.87387002E+01  9.16961277E+00 -6.97792619E-01  7.16654787E+00
  17   17   17     O    8   --   8.12900230E+01  9.21520384E+00  2.80154555E+00  7.18371369E+00
  18   18   18     O    8   --   8.31671820E+01  9.15949178E+00 -1.38139607E+00  7.18684114E+00
  19   19   19     O    8   --   8.34999952E+01  9.44414711E+00 -1.01301699E+00  7.44689307E+00
  20   20   20     O    8   --   8.02502308E+01  9.14063648E+00  1.73408444E-01  7.08865938E+00
  21   21   21     O    8   --   7.79313570E+01  9.12278145E+00 -1.86142107E+00  7.09478720E+00
  22   22   22     O    8   --   7.81751468E+01  9.20777454E+00  7.94445387E+00  7.19327429E+00
  23   23   23     O    8   --   7.79915044E+01  9.12521317E+00 -1.33134794E+00  7.09316717E+00
  24   24   24     O    8   --   7.92883368E+01  9.20466960E+00 -8.13225684E-02  7.19331423E+00
  25   25   25     P    15  --   2.02174134E+01  1.09840587E+01  4.08605376E-01  1.29265874E+00
  26   26   26     V    23  --   5.20051164E+01  2.02413000E+01 -4.93969968E-01  1.09139622E+01
  27   27   27     Cu   29  --   8.21353364E+01  3.96141438E+01 -2.59827322E+01  1.03106950E+01
  28   28   28     Cu   29  --   8.03645400E+01  2.74340007E+01  1.72115444E-01  1.03224321E+01
  29   29   29     Cu   29  --   8.18331624E+01  3.00390895E+01 -4.09451557E+00  1.03186630E+01
  30   30   30     Cu   29  --   8.01469484E+01  2.84375729E+01  4.60201064E+00  1.03093862E+01
  31   31   31     Cu   29  --   8.30105412E+01  3.04300052E+01  2.51935005E+00  1.02792068E+01
  32   32   32     Cu   29  --   8.14869662E+01  2.77189531E+01  4.01096121E+00  1.03445593E+01
  33   33   33     Cu   29  --   8.20559308E+01  2.84196660E+01 -3.25085360E+00  1.03169706E+01
  34   34   34     Cu   29  --   8.24420029E+01  2.73534461E+01 -2.54488589E-01  1.03342559E+01
  35   35   35     Cu   29  --   8.02732998E+01  2.71448255E+01 -1.16642798E+00  1.03209992E+01
  36   36   36     Cu   29  --   8.30665635E+01  2.90715687E+01  7.61584465E-01  1.03401529E+01
  37   37   37     Cu   29  --   8.32426723E+01  2.76371186E+01  3.84108626E+00  1.02695976E+01
  38   38   38     Cu   29  --   8.38737483E+01  2.83102076E+01  3.39925379E+00  1.02790891E+01
  39   39   39     Cu   29  --   8.28881691E+01  2.71252865E+01  1.15089068E+00  1.02708478E+01
  40   40   40     Cu   29  --   8.09371002E+01  2.71813976E+01  2.02211079E+00  1.03162415E+01
  41   41   41     Cu   29  --   8.28804172E+01  3.10279065E+01 -8.32083144E+00  1.03345679E+01
  42   42   42     Cu   29  --   8.25632629E+01  2.74234734E+01 -6.98774157E-01  1.03195810E+01
  43   43   43     Cu   29  --   8.45351355E+01  2.89691205E+01  6.25158737E+00  1.02786263E+01
  44   44   44     Cu   29  --   7.93946336E+01  2.73372342E+01  1.32150137E+00  1.02576152E+01
  45   45   45     As   33  --   5.15794851E+01  2.89629549E+01  1.63715421E-01  1.22826680E+01
  46   46   46     As   33  --   5.20355951E+01  2.91989526E+01 -3.04938039E-01  1.22924043E+01
  47   47   47     As   33  --   5.16739209E+01  2.89786316E+01  2.19095649E-01  1.22952100E+01
  48   48   48     Ta   73  --   7.61840177E+01  6.80375319E+01 -1.03620537E+00  1.03776338E+01
------------------------------------------------------------------------------------------------
  Sum                            3.71218331E+03  9.28311217E+02 -3.50142138E-12  4.17999998E+02
```

critic2 took 9.4 s, reading the grids included, with 16 threads (AMD EPYC).

The basins hold 418.000 of the cell's 418 valence electrons, and fill 550.09 of its 550.09 Å³. An atom's charge is the valence count that the calculation gives it, less the electrons N in its basin. Its radius is that of a sphere of the basin's volume.

| Site | Atoms | Fractional position | Valence | N | Charge (e) | Volume (Å³) | Radius (Å) |
| --- | --- | --- | --- | --- | --- | --- | --- |
| Ta | 1 | 0.854 0.160 0.508 | 13 | 10.378 | +2.622 | 11.29 | 1.39 |
| V | 1 | 0.168 0.854 0.019 | 13 | 10.914 | +2.086 | 7.71 | 1.23 |
| Cu1 | 1 | 0.425 0.050 0.853 | 11 | 10.311 | +0.689 | 12.17 | 1.43 |
| Cu2 | 1 | 0.723 0.752 0.352 | 11 | 10.322 | +0.678 | 11.91 | 1.42 |
| Cu3 | 1 | 0.600 0.964 0.681 | 11 | 10.319 | +0.681 | 12.13 | 1.43 |
| Cu4 | 1 | 0.294 0.257 0.173 | 11 | 10.309 | +0.691 | 11.88 | 1.42 |
| Cu5 | 1 | 0.017 0.015 0.776 | 11 | 10.279 | +0.721 | 12.30 | 1.43 |
| Cu6 | 1 | 0.086 0.386 0.840 | 11 | 10.345 | +0.655 | 12.08 | 1.42 |
| Cu7 | 1 | 0.765 0.732 0.865 | 11 | 10.317 | +0.683 | 12.16 | 1.43 |
| Cu8 | 1 | 0.053 0.417 0.343 | 11 | 10.334 | +0.666 | 12.22 | 1.43 |
| Cu9 | 1 | 0.937 0.638 0.691 | 11 | 10.321 | +0.679 | 11.90 | 1.42 |
| Cu10 | 1 | 0.630 0.932 0.179 | 11 | 10.340 | +0.660 | 12.31 | 1.43 |
| Cu11 | 1 | 0.339 0.668 0.763 | 11 | 10.270 | +0.730 | 12.34 | 1.43 |
| Cu12 | 1 | 0.661 0.335 0.250 | 11 | 10.279 | +0.721 | 12.43 | 1.44 |
| Cu13 | 1 | 0.351 0.679 0.269 | 11 | 10.271 | +0.729 | 12.28 | 1.43 |
| Cu14 | 1 | 0.380 0.079 0.343 | 11 | 10.316 | +0.684 | 11.99 | 1.42 |
| Cu15 | 1 | 0.258 0.281 0.660 | 11 | 10.335 | +0.665 | 12.28 | 1.43 |
| Cu16 | 1 | 0.965 0.590 0.176 | 11 | 10.320 | +0.680 | 12.23 | 1.43 |
| Cu17 | 1 | 0.682 0.356 0.771 | 11 | 10.279 | +0.721 | 12.53 | 1.44 |
| Cu18 | 1 | 0.011 0.003 0.254 | 11 | 10.258 | +0.742 | 11.77 | 1.41 |
| As1 | 1 | 0.496 0.513 0.010 | 15 | 12.283 | +2.717 | 7.64 | 1.22 |
| As2 | 1 | 0.523 0.502 0.516 | 15 | 12.292 | +2.708 | 7.71 | 1.23 |
| As3 | 1 | 0.183 0.822 0.517 | 15 | 12.295 | +2.705 | 7.66 | 1.22 |
| P | 1 | 0.837 0.189 0.010 | 5 | 1.293 | +3.707 | 3.00 | 0.89 |
| O1 | 1 | 0.776 0.940 0.541 | 6 | 7.149 | -1.149 | 12.16 | 1.43 |
| O2 | 1 | 0.736 0.572 0.502 | 6 | 7.179 | -1.179 | 12.32 | 1.43 |
| O3 | 1 | 0.242 0.061 0.991 | 6 | 7.076 | -1.076 | 11.96 | 1.42 |
| O4 | 1 | 0.284 0.442 0.026 | 6 | 7.177 | -1.177 | 12.26 | 1.43 |
| O5 | 1 | 0.481 0.354 0.844 | 6 | 7.191 | -1.191 | 11.66 | 1.41 |
| O6 | 1 | 0.538 0.660 0.684 | 6 | 7.191 | -1.191 | 11.78 | 1.41 |
| O7 | 1 | 0.655 0.528 0.172 | 6 | 7.192 | -1.192 | 11.58 | 1.40 |
| O8 | 1 | 0.364 0.486 0.352 | 6 | 7.193 | -1.193 | 11.71 | 1.41 |
| O9 | 1 | 0.121 0.613 0.536 | 6 | 7.187 | -1.187 | 12.29 | 1.43 |
| O10 | 1 | 0.072 0.208 0.462 | 6 | 7.163 | -1.163 | 11.95 | 1.42 |
| O11 | 1 | 0.570 0.725 0.997 | 6 | 7.182 | -1.182 | 12.04 | 1.42 |
| O12 | 1 | 0.646 0.121 0.025 | 6 | 7.448 | -1.448 | 12.42 | 1.44 |
| O13 | 1 | 0.825 0.042 0.862 | 6 | 7.432 | -1.432 | 11.74 | 1.41 |
| O14 | 1 | 0.864 0.342 0.682 | 6 | 7.169 | -1.169 | 11.62 | 1.40 |
| O15 | 1 | 0.985 0.206 0.155 | 6 | 7.446 | -1.446 | 11.97 | 1.42 |
| O16 | 1 | 0.678 0.158 0.339 | 6 | 7.167 | -1.167 | 11.67 | 1.41 |
| O17 | 1 | 0.450 0.289 0.528 | 6 | 7.184 | -1.184 | 12.05 | 1.42 |
| O18 | 1 | 0.393 0.897 0.497 | 6 | 7.187 | -1.187 | 12.32 | 1.43 |
| O19 | 1 | 0.895 0.379 0.994 | 6 | 7.447 | -1.447 | 12.37 | 1.43 |
| O20 | 1 | 0.959 0.799 0.054 | 6 | 7.089 | -1.089 | 11.89 | 1.42 |
| O21 | 1 | 0.156 0.685 0.854 | 6 | 7.095 | -1.095 | 11.55 | 1.40 |
| O22 | 1 | 0.200 0.986 0.681 | 6 | 7.193 | -1.193 | 11.58 | 1.40 |
| O23 | 1 | 0.331 0.856 0.179 | 6 | 7.093 | -1.093 | 11.56 | 1.40 |
| O24 | 1 | 0.018 0.801 0.357 | 6 | 7.193 | -1.193 | 11.75 | 1.41 |

For an error bar the charges were found again in r²SCAN with lighter settings: 500 eV, a 2×2×2 mesh, a grid of 100×100×120 points and no rVV10.

```
* Integrated atomic properties
# Integrable properties 1 to 4
# Id   cp   ncp   Name  Z   mult     Volume            Pop             Lap          electrons
  1    1    1      O    8   --   8.20085800E+01  9.15891929E+00 -3.20096784E+00  7.14725577E+00
  2    2    2      O    8   --   8.30924548E+01  9.13635919E+00 -3.58160243E+00  7.17763166E+00
  3    3    3      O    8   --   8.06910270E+01  9.20931627E+00  5.70188116E-01  7.07203976E+00
  4    4    4      O    8   --   8.27142147E+01  9.18391760E+00  7.81682524E-03  7.17521131E+00
  5    5    5      O    8   --   7.86086006E+01  9.18032418E+00  1.33549846E+00  7.18889117E+00
  6    6    6      O    8   --   7.94085984E+01  9.36269420E+00 -4.12212838E+00  7.18943198E+00
  7    7    7      O    8   --   7.80576820E+01  9.14932328E+00  3.40325769E+00  7.19000422E+00
  8    8    8      O    8   --   7.89851503E+01  9.13856142E+00 -6.41082045E+00  7.19092911E+00
  9    9    9      O    8   --   8.28814931E+01  9.20068281E+00  4.94546134E+00  7.18503781E+00
  10   10   10     O    8   --   8.05538480E+01  9.12249700E+00 -1.98826428E+00  7.16051412E+00
  11   11   11     O    8   --   8.12178001E+01  9.13003860E+00  3.89020852E-01  7.18034893E+00
  12   12   12     O    8   --   8.37531876E+01  9.44495778E+00  9.74522724E-01  7.44331993E+00
  13   13   13     O    8   --   7.91047628E+01  9.39639165E+00 -1.95800578E+00  7.42744801E+00
  14   14   14     O    8   --   7.83062475E+01  9.16734297E+00  5.68722684E+00  7.16592046E+00
  15   15   15     O    8   --   8.07147674E+01  9.40505142E+00  1.81633500E+00  7.44152910E+00
  16   16   16     O    8   --   7.86386435E+01  9.23690087E+00  1.04815555E+01  7.16361595E+00
  17   17   17     O    8   --   8.12464721E+01  9.22374589E+00  3.95280326E+00  7.18207959E+00
  18   18   18     O    8   --   8.31379988E+01  9.13220473E+00  6.07277628E+00  7.18553423E+00
  19   19   19     O    8   --   8.34399450E+01  9.40890797E+00  4.20032791E+00  7.44226871E+00
  20   20   20     O    8   --   8.01628892E+01  9.08257212E+00  1.28253608E-01  7.08379668E+00
  21   21   21     O    8   --   7.78390002E+01  9.03992566E+00 -2.58988833E+00  7.09015511E+00
  22   22   22     O    8   --   7.81012246E+01  9.17851192E+00  2.00178241E+00  7.19117111E+00
  23   23   23     O    8   --   7.78902710E+01  9.04015915E+00  5.79656827E+00  7.08810442E+00
  24   24   24     O    8   --   7.92543627E+01  9.24855244E+00  5.95550894E+00  7.19191883E+00
  25   25   25     P    15  --   2.04825658E+01  1.13448329E+01 -2.44404228E+00  1.31128633E+00
  26   26   26     V    23  --   5.23666033E+01  1.99174603E+01 -1.10952114E+00  1.09309594E+01
  27   27   27     Cu   29  --   8.21342734E+01  2.68573239E+01 -9.38194573E-01  1.03111619E+01
  28   28   28     Cu   29  --   8.03739451E+01  2.96828681E+01 -5.48029368E+00  1.03229637E+01
  29   29   29     Cu   29  --   8.18292262E+01  2.69430226E+01  2.55865071E-01  1.03189630E+01
  30   30   30     Cu   29  --   8.01644572E+01  2.69262742E+01  1.66934031E+00  1.03100901E+01
  31   31   31     Cu   29  --   8.30526250E+01  2.69214420E+01  2.31298419E+00  1.02791649E+01
  32   32   32     Cu   29  --   8.14665312E+01  2.79985493E+01 -4.46735490E+00  1.03446384E+01
  33   33   33     Cu   29  --   8.20790109E+01  2.70015073E+01  2.20416257E+00  1.03175849E+01
  34   34   34     Cu   29  --   8.24477960E+01  2.69382653E+01  1.26881715E+00  1.03348366E+01
  35   35   35     Cu   29  --   8.02698652E+01  3.02576108E+01 -6.34326198E+00  1.03211887E+01
  36   36   36     Cu   29  --   8.30603803E+01  2.72907999E+01 -6.72440986E-01  1.03408240E+01
  37   37   37     Cu   29  --   8.32764093E+01  2.83851934E+01  3.64188374E+00  1.02697509E+01
  38   38   38     Cu   29  --   8.39216330E+01  2.71582765E+01 -1.42780395E+00  1.02798352E+01
  39   39   39     Cu   29  --   8.29274256E+01  2.94031636E+01  2.11563964E+00  1.02711651E+01
  40   40   40     Cu   29  --   8.09248372E+01  3.66358385E+01 -2.22353940E+01  1.03163679E+01
  41   41   41     Cu   29  --   8.28885787E+01  2.91488667E+01 -5.90963322E-01  1.03349365E+01
  42   42   42     Cu   29  --   8.25710653E+01  2.73392854E+01  1.70904437E-01  1.03202483E+01
  43   43   43     Cu   29  --   8.45902945E+01  2.67956984E+01 -1.12833319E+00  1.02794857E+01
  44   44   44     Cu   29  --   7.94468081E+01  2.74286905E+01 -1.31747416E+00  1.02578517E+01
  45   45   45     As   33  --   5.17196798E+01  2.88792301E+01 -4.83139480E-01  1.22892017E+01
  46   46   46     As   33  --   5.21583432E+01  3.05031624E+01 -7.18656187E-01  1.22980195E+01
  47   47   47     As   33  --   5.18271197E+01  3.20095934E+01 -2.24120995E+00  1.23015392E+01
  48   48   48     Ta   73  --   7.63946159E+01  6.78466418E+01  4.09126015E+00  1.03837822E+01
------------------------------------------------------------------------------------------------
  Sum                            3.71218331E+03  9.20591456E+02 -3.43192141E-12  4.18000004E+02
```

critic2 took 4.2 s, reading the grids included, with 16 threads (AMD EPYC).

Then they were found with those settings in the hybrid HSE06.

```
       N       E                     dE             d eps       ncg     rms          rms(c)
DAV:   1    -0.337542250780E+03   -0.33754E+03   -0.11046E+01  6712   0.284E+01    0.773E+01
DAV:   2    -0.337097994233E+03    0.44426E+00   -0.42545E+00  5648   0.188E+01    0.802E+01
DAV:   3    -0.337193372669E+03   -0.95378E-01   -0.97861E-01  6656   0.567E+00    0.943E+01
DAV:   4    -0.337153767233E+03    0.39605E-01   -0.26457E-01  6724   0.486E+00    0.838E+01
DAV:   5    -0.337162460178E+03   -0.86929E-02   -0.61968E-02  6316   0.135E+00    0.740E+01
DAV:   6    -0.337153524004E+03    0.89362E-02   -0.86324E-03  3712   0.134E+00    0.590E+01
DAV:   7    -0.337152807671E+03    0.71633E-03   -0.82182E-03  4276   0.566E-01    0.483E+01
DAV:   8    -0.337151261627E+03    0.15460E-02   -0.16407E-03  2552   0.604E-01    0.375E+01
DAV:   9    -0.337150825481E+03    0.43615E-03   -0.16219E-03  2408   0.294E-01    0.296E+01
DAV:  10    -0.337150529202E+03    0.29628E-03   -0.86225E-04  2216   0.300E-01    0.231E+01
DAV:  11    -0.337150423334E+03    0.10587E-03   -0.74150E-04  2200   0.273E-01    0.183E+01
DAV:  12    -0.337150382455E+03    0.40879E-04   -0.59397E-04  2156   0.251E-01    0.143E+01
DAV:  13    -0.337150388825E+03   -0.63693E-05   -0.53154E-04  2112   0.246E-01    0.114E+01
DAV:  14    -0.337150410408E+03   -0.21583E-04   -0.43193E-04  2072   0.220E-01
   1 F= -.33715041E+03 E0= -.33715041E+03  d E =-.205017E-37
```

```
* Integrated atomic properties
# Integrable properties 1 to 4
# Id   cp   ncp   Name  Z   mult     Volume            Pop             Lap          electrons
  1    1    1      O    8   --   8.27551763E+01  9.16761485E+00 -3.37734910E+00  7.15606233E+00
  2    2    2      O    8   --   8.39894287E+01  9.15299630E+00 -3.49114614E+00  7.19460842E+00
  3    3    3      O    8   --   8.11612183E+01  9.20788918E+00  4.58088236E-01  7.07092648E+00
  4    4    4      O    8   --   8.36362548E+01  9.19989084E+00 -1.55550435E-01  7.19154681E+00
  5    5    5      O    8   --   7.94745512E+01  9.19386749E+00  1.59421256E+00  7.20276887E+00
  6    6    6      O    8   --   8.02896269E+01  9.37642392E+00 -4.28111076E+00  7.20375425E+00
  7    7    7      O    8   --   7.88914089E+01  9.16232111E+00  3.18537232E+00  7.20331793E+00
  8    8    8      O    8   --   7.98364705E+01  9.15200939E+00 -6.30694669E+00  7.20478604E+00
  9    9    9      O    8   --   8.37812454E+01  9.21674864E+00  5.01239116E+00  7.20156525E+00
  10   10   10     O    8   --   8.13089768E+01  9.13095476E+00 -2.18236654E+00  7.16877142E+00
  11   11   11     O    8   --   8.21075052E+01  9.14566554E+00  4.95599532E-01  7.19621768E+00
  12   12   12     O    8   --   8.43676767E+01  9.44705480E+00  9.45302363E-01  7.44518624E+00
  13   13   13     O    8   --   7.96144336E+01  9.39705870E+00 -2.06419742E+00  7.42790394E+00
  14   14   14     O    8   --   7.89676341E+01  9.17318902E+00  5.71921080E+00  7.17181640E+00
  15   15   15     O    8   --   8.12446372E+01  9.40623324E+00  1.65683154E+00  7.44254745E+00
  16   16   16     O    8   --   7.92827303E+01  9.24261007E+00  9.95823394E+00  7.16933572E+00
  17   17   17     O    8   --   8.21018408E+01  9.23962191E+00  3.04760254E+00  7.19836792E+00
  18   18   18     O    8   --   8.40741556E+01  9.14882421E+00  6.44521590E+00  7.20245894E+00
  19   19   19     O    8   --   8.40054154E+01  9.41064972E+00  4.25919517E+00  7.44382366E+00
  20   20   20     O    8   --   8.06748171E+01  9.08282256E+00  2.97589244E-02  7.08363368E+00
  21   21   21     O    8   --   7.82935287E+01  9.03957156E+00 -2.71826018E+00  7.09001588E+00
  22   22   22     O    8   --   7.89658847E+01  9.19383229E+00  1.86095233E+00  7.20696163E+00
  23   23   23     O    8   --   7.83282903E+01  9.03949246E+00  5.19384653E+00  7.08754515E+00
  24   24   24     O    8   --   8.01181754E+01  9.26462917E+00  6.37570613E+00  7.20826514E+00
  25   25   25     P    15  --   2.05217392E+01  1.13546444E+01 -2.48531528E+00  1.32093670E+00
  26   26   26     V    23  --   5.18749165E+01  1.98164228E+01 -9.69390283E-01  1.08377315E+01
  27   27   27     Cu   29  --   8.13767058E+01  2.68641709E+01 -6.76417788E-01  1.03176631E+01
  28   28   28     Cu   29  --   7.96325502E+01  2.96875356E+01 -5.80006184E+00  1.03279781E+01
  29   29   29     Cu   29  --   8.10199899E+01  2.69493036E+01  1.98799731E-01  1.03249963E+01
  30   30   30     Cu   29  --   7.93933494E+01  2.69305987E+01  1.87988279E+00  1.03145547E+01
  31   31   31     Cu   29  --   8.26106030E+01  2.69366127E+01  1.99069990E+00  1.02944712E+01
  32   32   32     Cu   29  --   8.05692489E+01  2.79974739E+01 -4.07709552E+00  1.03433704E+01
  33   33   33     Cu   29  --   8.12114998E+01  2.70035491E+01  2.54540753E+00  1.03195183E+01
  34   34   34     Cu   29  --   8.16307294E+01  2.69420283E+01  1.30891698E+00  1.03384128E+01
  35   35   35     Cu   29  --   7.94500468E+01  3.02628822E+01 -6.59776019E+00  1.03261112E+01
  36   36   36     Cu   29  --   8.21287536E+01  2.72923658E+01 -4.69083595E-01  1.03402586E+01
  37   37   37     Cu   29  --   8.28752314E+01  2.84031589E+01  4.25183181E+00  1.02877180E+01
  38   38   38     Cu   29  --   8.34181492E+01  2.71715961E+01 -1.04712619E+00  1.02927391E+01
  39   39   39     Cu   29  --   8.24797413E+01  2.94202460E+01  2.23214874E+00  1.02881415E+01
  40   40   40     Cu   29  --   8.01070057E+01  3.66411919E+01 -2.17598333E+01  1.03216790E+01
  41   41   41     Cu   29  --   8.19749263E+01  2.91489043E+01 -9.04055481E-01  1.03348408E+01
  42   42   42     Cu   29  --   8.18255810E+01  2.73454299E+01  3.95784205E-01  1.03261503E+01
  43   43   43     Cu   29  --   8.41022197E+01  2.68094135E+01 -9.38595426E-01  1.02929487E+01
  44   44   44     Cu   29  --   7.91794315E+01  2.74540919E+01 -1.65852007E+00  1.02799690E+01
  45   45   45     As   33  --   5.04274549E+01  2.88125899E+01 -3.68792824E-01  1.22210297E+01
  46   46   46     As   33  --   5.08295354E+01  3.04358641E+01 -6.16749902E-01  1.22290551E+01
  47   47   47     As   33  --   5.04980294E+01  3.19407109E+01 -2.52792615E+00  1.22310107E+01
  48   48   48     Ta   73  --   7.57747898E+01  6.77788246E+01  4.43265943E+00  1.03165317E+01
------------------------------------------------------------------------------------------------
  Sum                            3.71218331E+03  9.20591582E+02  5.60262947E-12  4.18000004E+02
```

The error bar is the root of the sum of the squares of the two changes in each element's mean. It covers the settings and the choice between these two functionals, and not the choice of how to divide space.

| Element | First run (e) | Lighter settings (e) | HSE06 (e) | ± |
| --- | --- | --- | --- | --- |
| Ta | +2.622 | +2.616 | +2.684 | 0.068 |
| V | +2.086 | +2.069 | +2.162 | 0.095 |
| Cu | +0.693 | +0.693 | +0.685 | 0.008 |
| As | +2.710 | +2.704 | +2.773 | 0.069 |
| P | +3.707 | +3.689 | +3.679 | 0.021 |
| O | -1.209 | -1.206 | -1.216 | 0.010 |

Hirshfeld's rule divides space otherwise. It shares the density at each point among the atoms in proportion to their free, neutral densities, and usually gives smaller charges. Here it was applied to the smooth valence density of the first run.

```
* Integrated atomic properties
# Integrable properties 1 to 4
# Id   cp   ncp   Name  Z   mult     Volume            Pop             Lap          electrons
  1    1    1      O    8   --   5.36122019E+01  8.38159038E+00 -1.91443616E+00  6.30690184E+00
  2    2    2      O    8   --   5.52787717E+01  8.26963445E+00 -1.97166563E+00  6.31688792E+00
  3    3    3      O    8   --   5.34536407E+01  8.30096546E+00 -1.74342564E+00  6.31311836E+00
  4    4    4      O    8   --   5.48185126E+01  8.31640013E+00 -1.98278314E+00  6.30861743E+00
  5    5    5      O    8   --   5.15238338E+01  8.25827352E+00 -1.99709179E+00  6.29858846E+00
  6    6    6      O    8   --   5.19832338E+01  8.25729352E+00 -2.02960500E+00  6.30189900E+00
  7    7    7      O    8   --   5.11571746E+01  8.25413034E+00 -2.01069664E+00  6.29712541E+00
  8    8    8      O    8   --   5.17436796E+01  8.25834144E+00 -2.03343673E+00  6.30130247E+00
  9    9    9      O    8   --   5.44005073E+01  8.26739408E+00 -1.99779959E+00  6.31072612E+00
  10   10   10     O    8   --   5.26124615E+01  8.31682968E+00 -1.92214642E+00  6.30526899E+00
  11   11   11     O    8   --   5.37381307E+01  8.26355588E+00 -1.98423566E+00  6.30664027E+00
  12   12   12     O    8   --   5.27149259E+01  8.26259988E+00 -2.33629431E+00  6.26514776E+00
  13   13   13     O    8   --   4.97898176E+01  8.47489050E+00 -2.41974292E+00  6.24740137E+00
  14   14   14     O    8   --   5.03314093E+01  8.30585719E+00 -1.93970543E+00  6.29628151E+00
  15   15   15     O    8   --   5.06401119E+01  8.26064345E+00 -2.42287031E+00  6.25650065E+00
  16   16   16     O    8   --   5.05589256E+01  8.30999025E+00 -1.93593650E+00  6.29432983E+00
  17   17   17     O    8   --   5.40242287E+01  8.32899009E+00 -1.98877753E+00  6.31433149E+00
  18   18   18     O    8   --   5.44740769E+01  8.26814759E+00 -1.98851771E+00  6.31228849E+00
  19   19   19     O    8   --   5.26148915E+01  8.27324237E+00 -2.37756375E+00  6.26429108E+00
  20   20   20     O    8   --   5.29906444E+01  8.36605888E+00 -1.77312835E+00  6.31070099E+00
  21   21   21     O    8   --   5.11883259E+01  8.33987972E+00 -1.78752379E+00  6.30815045E+00
  22   22   22     O    8   --   5.10988551E+01  8.29596669E+00 -2.00136119E+00  6.29653427E+00
  23   23   23     O    8   --   5.12935881E+01  8.34242690E+00 -1.78186714E+00  6.30664447E+00
  24   24   24     O    8   --   5.18621065E+01  8.29944601E+00 -2.03561229E+00  6.30448140E+00
  25   25   25     P    15  --   9.02251987E+01  1.42936749E+01  6.15240331E+00  4.63377141E+00
  26   26   26     V    23  --   1.15982862E+02  2.19779914E+01  4.53154466E+00  1.26290776E+01
  27   27   27     Cu   29  --   9.85526845E+01  4.00787736E+01  9.06135532E-01  1.07847699E+01
  28   28   28     Cu   29  --   9.63172316E+01  2.78915485E+01  1.04959737E+00  1.07898373E+01
  29   29   29     Cu   29  --   9.81376217E+01  3.05061402E+01  1.08900554E+00  1.07942535E+01
  30   30   30     Cu   29  --   9.64532576E+01  2.88958214E+01  1.03563835E+00  1.07781485E+01
  31   31   31     Cu   29  --   1.00028589E+02  3.09063927E+01  1.06275119E+00  1.07634260E+01
  32   32   32     Cu   29  --   9.61344230E+01  2.81433662E+01  9.79200721E-01  1.07775404E+01
  33   33   33     Cu   29  --   9.81260270E+01  2.88707345E+01  1.03631248E+00  1.07782615E+01
  34   34   34     Cu   29  --   9.81085519E+01  2.78058958E+01  1.04177498E+00  1.07953199E+01
  35   35   35     Cu   29  --   9.59294955E+01  2.75943448E+01  1.02405125E+00  1.07814964E+01
  36   36   36     Cu   29  --   9.75361871E+01  2.94950875E+01  9.27210149E-01  1.07720781E+01
  37   37   37     Cu   29  --   1.00799413E+02  2.81342573E+01  1.16089891E+00  1.07766124E+01
  38   38   38     Cu   29  --   1.01157221E+02  2.88015105E+01  1.12133070E+00  1.07786105E+01
  39   39   39     Cu   29  --   1.00560159E+02  2.76211874E+01  1.14964693E+00  1.07764077E+01
  40   40   40     Cu   29  --   9.65198225E+01  2.76295181E+01  1.00612485E+00  1.07750309E+01
  41   41   41     Cu   29  --   9.80723747E+01  3.14717713E+01  9.84320553E-01  1.07879491E+01
  42   42   42     Cu   29  --   9.86507622E+01  2.78793902E+01  1.05391766E+00  1.07848107E+01
  43   43   43     Cu   29  --   1.01649988E+02  2.94608824E+01  1.11671762E+00  1.07787678E+01
  44   44   44     Cu   29  --   9.72109362E+01  2.78335955E+01  1.11816247E+00  1.07623670E+01
  45   45   45     As   33  --   1.09315823E+02  3.11204453E+01  4.51466632E+00  1.43439452E+01
  46   46   46     As   33  --   1.09847431E+02  3.13484834E+01  4.52686017E+00  1.43471256E+01
  47   47   47     As   33  --   1.09464121E+02  3.11341603E+01  4.51702027E+00  1.43543662E+01
  48   48   48     Ta   73  --   1.49499074E+02  7.01436949E+01  5.27093161E+00  1.25118641E+01
------------------------------------------------------------------------------------------------
  Sum                            3.71218331E+03  9.28311217E+02 -2.78097545E-10  4.17999998E+02
```

critic2 took 22.1 s, reading the grids included, with 16 threads (AMD EPYC).

| Element | Valence | Mean N | Hirshfeld charge (e) | Bader charge (e) |
| --- | --- | --- | --- | --- |
| Ta | 13 | 12.512 | +0.488 | +2.622 |
| V | 13 | 12.629 | +0.371 | +2.086 |
| Cu | 11 | 10.780 | +0.220 | +0.693 |
| As | 15 | 14.348 | +0.652 | +2.710 |
| P | 5 | 4.634 | +0.366 | +3.707 |
| O | 6 | 6.298 | -0.298 | -1.209 |

The nominal charges are oxidation states that were assumed with the composition, and not calculated, so they need not be this structure's. Against them the mean Bader charges are Ta +2.62 for +5 (52%), V +2.09 for +5 (42%), Cu +0.69 for +1 (69%), As +2.71 for +5 (54%), P +3.71 for +5 (74%) and O -1.21 for -2 (60%).

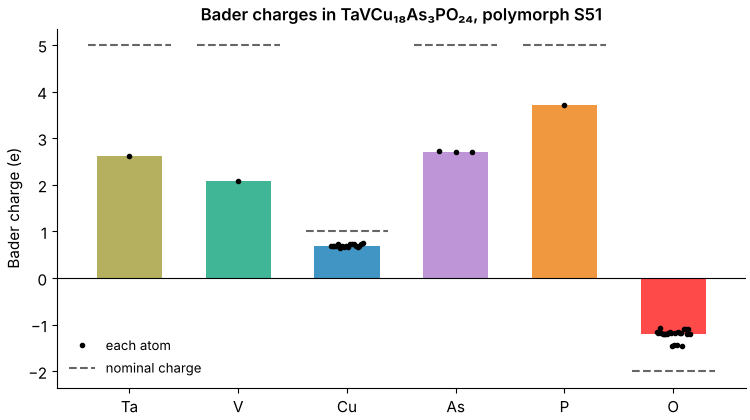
The Bader charge of each atom (dots) and each element's mean (bars), with the assumed nominal charges (dashed).

Neighbours are pairs with no third atom in the sphere that they span, and within 1.2 times either atom's nearest distance, with each distance scaled by the two covalent radii. A contact with under a fifth of the density of the densest one between the same elements is left out, as is one whose line dips twice. Along each pair's straight line the density of all electrons was interpolated, and its least value found. That lies close to the bond critical point of an unbent bond. It is low where closed shells touch, and higher where electrons are shared. Its place divides the distance into two radii.

| Pair | Distance (Å) | In the cell | Least density (e/Å³) | First radius (Å) | Second radius (Å) |
| --- | --- | --- | --- | --- | --- |
| P–O12 | 1.543 | 1 | 1.502 | 0.62 | 0.93 |
| P–O19 | 1.545 | 1 | 1.497 | 0.62 | 0.93 |
| P–O15 | 1.545 | 1 | 1.491 | 0.62 | 0.93 |
| P–O13 | 1.557 | 1 | 1.447 | 0.62 | 0.93 |
| As2–O2 | 1.697 | 1 | 1.362 | 0.81 | 0.88 |
| As1–O4 | 1.698 | 1 | 1.362 | 0.82 | 0.88 |
| As1–O11 | 1.703 | 1 | 1.344 | 0.82 | 0.89 |
| As2–O17 | 1.703 | 1 | 1.343 | 0.82 | 0.89 |
| As3–O24 | 1.703 | 1 | 1.339 | 0.82 | 0.89 |
| As3–O18 | 1.705 | 1 | 1.340 | 0.82 | 0.89 |
| As3–O9 | 1.710 | 1 | 1.323 | 0.82 | 0.89 |
| As1–O5 | 1.714 | 1 | 1.306 | 0.82 | 0.89 |
| As1–O7 | 1.716 | 1 | 1.298 | 0.82 | 0.89 |
| As3–O22 | 1.718 | 1 | 1.293 | 0.82 | 0.89 |
| As2–O6 | 1.723 | 1 | 1.280 | 0.83 | 0.90 |
| As2–O8 | 1.726 | 1 | 1.271 | 0.83 | 0.90 |
| V–O3 | 1.741 | 1 | 1.261 | 0.89 | 0.85 |
| V–O20 | 1.760 | 1 | 1.201 | 0.90 | 0.86 |
| V–O23 | 1.763 | 1 | 1.167 | 0.90 | 0.86 |
| V–O21 | 1.765 | 1 | 1.165 | 0.90 | 0.86 |
| Ta–O1 | 1.859 | 1 | 1.245 | 0.99 | 0.87 |
| Ta–O10 | 1.882 | 1 | 1.178 | 1.00 | 0.88 |
| Ta–O16 | 1.888 | 1 | 1.134 | 1.00 | 0.89 |
| Ta–O14 | 1.891 | 1 | 1.131 | 1.00 | 0.89 |
| Cu4–O3 | 1.869 | 1 | 0.749 | 0.92 | 0.95 |
| Cu2–O1 | 1.879 | 1 | 0.728 | 0.92 | 0.96 |
| Cu7–O20 | 1.896 | 1 | 0.700 | 0.93 | 0.97 |
| Cu10–O11 | 1.905 | 1 | 0.674 | 0.93 | 0.97 |
| Cu15–O10 | 1.907 | 1 | 0.681 | 0.93 | 0.97 |
| Cu16–O19 | 1.907 | 1 | 0.663 | 0.93 | 0.97 |
| Cu8–O9 | 1.910 | 1 | 0.669 | 0.94 | 0.97 |
| Cu12–O16 | 1.911 | 1 | 0.658 | 0.94 | 0.97 |
| Cu14–O23 | 1.911 | 1 | 0.681 | 0.94 | 0.97 |
| Cu17–O14 | 1.911 | 1 | 0.661 | 0.94 | 0.97 |
| Cu1–O12 | 1.912 | 1 | 0.653 | 0.94 | 0.98 |
| Cu10–O16 | 1.914 | 1 | 0.669 | 0.94 | 0.98 |
| Cu14–O17 | 1.915 | 1 | 0.656 | 0.94 | 0.98 |
| Cu3–O18 | 1.916 | 1 | 0.655 | 0.94 | 0.98 |
| Cu6–O4 | 1.916 | 1 | 0.659 | 0.94 | 0.98 |
| Cu6–O14 | 1.919 | 1 | 0.665 | 0.94 | 0.98 |
| Cu9–O21 | 1.920 | 1 | 0.663 | 0.94 | 0.98 |
| Cu13–O23 | 1.924 | 1 | 0.646 | 0.94 | 0.98 |
| Cu9–O2 | 1.925 | 1 | 0.641 | 0.94 | 0.98 |
| Cu11–O21 | 1.927 | 1 | 0.642 | 0.94 | 0.98 |
| Cu16–O24 | 1.930 | 1 | 0.635 | 0.95 | 0.98 |
| Cu8–O15 | 1.941 | 1 | 0.611 | 0.95 | 0.99 |
| Cu17–O5 | 1.942 | 1 | 0.605 | 0.95 | 0.99 |
| Cu12–O7 | 1.947 | 1 | 0.594 | 0.95 | 0.99 |
| Cu1–O22 | 1.956 | 1 | 0.594 | 0.96 | 1.00 |
| Cu2–O7 | 1.959 | 1 | 0.590 | 0.94 | 1.02 |
| Cu4–O8 | 1.973 | 1 | 0.569 | 0.95 | 1.03 |
| Cu3–O13 | 1.974 | 1 | 0.564 | 0.97 | 1.01 |
| Cu11–O6 | 1.984 | 1 | 0.546 | 0.97 | 1.01 |
| Cu5–O22 | 1.987 | 1 | 0.540 | 0.97 | 1.01 |
| Cu15–O5 | 1.987 | 1 | 0.551 | 0.97 | 1.01 |
| Cu13–O8 | 1.988 | 1 | 0.538 | 0.97 | 1.01 |
| Cu5–O13 | 1.991 | 1 | 0.533 | 0.98 | 1.02 |
| Cu7–O6 | 1.994 | 1 | 0.541 | 0.98 | 1.02 |
| Cu18–O20 | 2.018 | 1 | 0.526 | 0.99 | 1.03 |
| Cu18–O10 | 2.058 | 1 | 0.470 | 1.01 | 1.05 |
| Cu18–O24 | 2.170 | 1 | 0.360 | 1.06 | 1.11 |
| Cu18–O15 | 2.180 | 1 | 0.348 | 1.07 | 1.11 |
| Cu3–O1 | 2.214 | 1 | 0.329 | 1.08 | 1.13 |
| Cu1–O3 | 2.239 | 1 | 0.313 | 1.10 | 1.14 |
| Cu15–O17 | 2.246 | 1 | 0.308 | 1.10 | 1.15 |
| Cu5–O3 | 2.248 | 1 | 0.316 | 1.10 | 1.15 |
| Cu7–O11 | 2.262 | 1 | 0.297 | 1.11 | 1.15 |
| Cu11–O9 | 2.275 | 1 | 0.297 | 1.11 | 1.16 |
| Cu9–O14 | 2.293 | 1 | 0.277 | 1.12 | 1.17 |
| Cu13–O18 | 2.293 | 1 | 0.286 | 1.12 | 1.17 |
| Cu5–O1 | 2.373 | 1 | 0.243 | 1.16 | 1.21 |
| Cu1–Cu3 | 2.548 | 1 | 0.279 | 1.27 | 1.27 |
| Cu16–Cu8 | 2.554 | 1 | 0.273 | 1.28 | 1.28 |
| Cu7–Cu9 | 2.564 | 1 | 0.270 | 1.28 | 1.28 |
| Cu14–Cu4 | 2.601 | 1 | 0.252 | 1.30 | 1.30 |
| Cu15–Cu6 | 2.632 | 1 | 0.246 | 1.32 | 1.32 |
| Cu10–Cu2 | 2.651 | 1 | 0.237 | 1.33 | 1.33 |
| Cu12–Cu4 | 2.728 | 1 | 0.190 | 1.34 | 1.39 |
| Cu14–Cu18 | 2.738 | 1 | 0.187 | 1.40 | 1.34 |
| Cu13–Cu2 | 2.768 | 1 | 0.177 | 1.36 | 1.41 |
| Cu17–Cu7 | 2.778 | 1 | 0.175 | 1.39 | 1.39 |
| Cu5–Cu6 | 2.785 | 1 | 0.172 | 1.36 | 1.42 |
| Cu5–Cu9 | 2.796 | 1 | 0.168 | 1.37 | 1.43 |
| Cu1–Cu11 | 2.821 | 1 | 0.160 | 1.44 | 1.38 |
| Cu10–Cu18 | 2.842 | 1 | 0.157 | 1.45 | 1.39 |
| Cu13–Cu16 | 2.847 | 1 | 0.153 | 1.40 | 1.45 |
| Cu11–Cu15 | 2.864 | 1 | 0.149 | 1.43 | 1.43 |
| Cu17–Cu3 | 2.905 | 1 | 0.138 | 1.42 | 1.48 |
| Cu12–Cu8 | 2.906 | 1 | 0.138 | 1.42 | 1.48 |
| Cu11–Cu6 | 2.950 | 1 | 0.131 | 1.48 | 1.48 |
| Cu18–Cu4 | 2.986 | 1 | 0.117 | 1.49 | 1.49 |
| Cu10–Cu13 | 3.017 | 1 | 0.121 | 1.51 | 1.51 |
| Cu5–Cu7 | 3.038 | 1 | 0.110 | 1.52 | 1.52 |
| Cu12–Cu16 | 3.050 | 1 | 0.108 | 1.52 | 1.52 |
| Cu13–Cu8 | 3.051 | 1 | 0.110 | 1.53 | 1.53 |
| Cu15–Cu5 | 3.081 | 1 | 0.110 | 1.54 | 1.54 |
| Cu18–Cu2 | 3.113 | 1 | 0.102 | 1.56 | 1.56 |

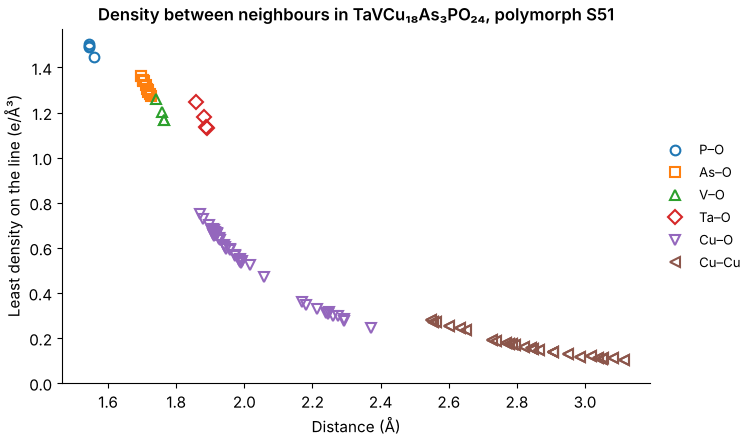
The least electron density on the straight line between each pair of neighbours, against their distance.

This is the density in e/Å³ along the densest contact of each pair of elements, against the share of the way from the first atom to the second.

| Share | P–O, 1.54 Å | As–O, 1.70 Å | V–O, 1.74 Å | Ta–O, 1.86 Å | Cu–O, 1.87 Å | Cu–Cu, 2.55 Å |
| --- | --- | --- | --- | --- | --- | --- |
| 0.15 | 42.5 | 72.4 | 19.6 | 122 | 41 | 20.8 |
| 0.20 | 16.6 | 33.7 | 12.1 | 36.8 | 22.1 | 7.38 |
| 0.25 | 6.27 | 13.7 | 8.78 | 14.5 | 10.2 | 2.71 |
| 0.30 | 2.75 | 5.62 | 5.56 | 7.47 | 4.53 | 1.17 |
| 0.35 | 1.71 | 2.7 | 3.33 | 4.23 | 2.14 | 0.617 |
| 0.40 | 1.5 | 1.7 | 2.07 | 2.51 | 1.18 | 0.391 |
| 0.45 | 1.58 | 1.39 | 1.46 | 1.65 | 0.823 | 0.301 |
| 0.50 | 1.79 | 1.38 | 1.26 | 1.29 | 0.751 | 0.279 |
| 0.55 | 2.1 | 1.54 | 1.34 | 1.27 | 0.857 | 0.302 |
| 0.60 | 2.53 | 1.86 | 1.66 | 1.49 | 1.13 | 0.393 |
| 0.65 | 3.12 | 2.33 | 2.21 | 1.96 | 1.61 | 0.62 |
| 0.70 | 3.92 | 3.02 | 3.04 | 2.7 | 2.36 | 1.18 |
| 0.75 | 4.9 | 3.98 | 4.21 | 3.82 | 3.46 | 2.72 |
| 0.80 | 6.07 | 5.16 | 5.68 | 5.3 | 4.95 | 7.4 |
| 0.85 | 8.62 | 6.97 | 7.67 | 7.18 | 6.84 | 20.8 |

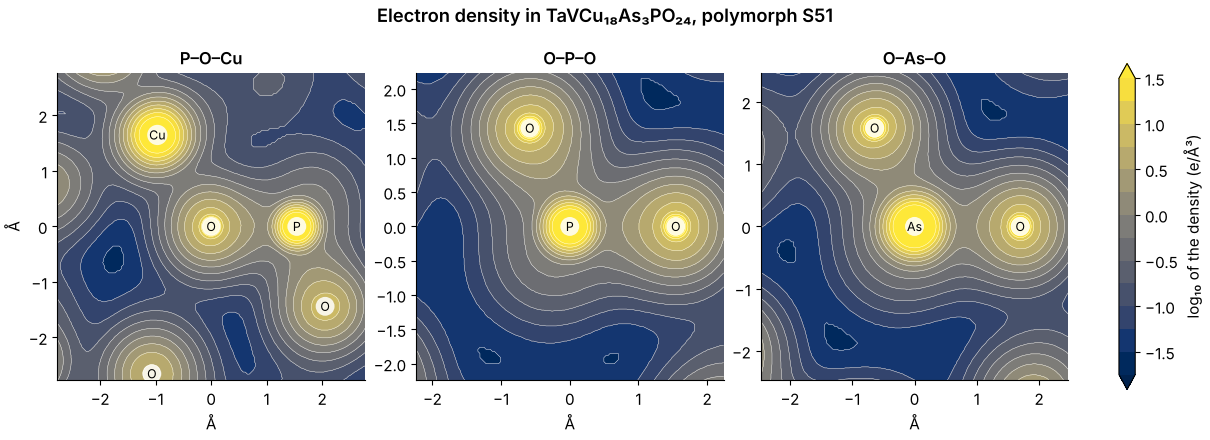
The density of all electrons in planes through P–O–Cu, O–P–O and O–As–O, with contours a quarter of a decade apart. Atoms within 0.35 Å of a plane are labelled.

The electron localisation function, ELF, is near 1 where electrons pair, 0.5 in a uniform gas, and near 0 between closed shells. It was found from the smooth valence orbitals on a grid of 50×50×60 points, so it is only qualitative near a nucleus, and means nothing inside the cores. These are its values along the same lines.

| Share | P–O | As–O | V–O | Ta–O | Cu–O | Cu–Cu |
| --- | --- | --- | --- | --- | --- | --- |
| 0.25 | 0.33 | 0.46 | 0.73 | 0.82 | 0.03 | 0.21 |
| 0.30 | 0.56 | 0.55 | 0.70 | 0.79 | 0.07 | 0.26 |
| 0.35 | 0.71 | 0.65 | 0.57 | 0.69 | 0.11 | 0.25 |
| 0.40 | 0.80 | 0.71 | 0.39 | 0.51 | 0.13 | 0.23 |
| 0.45 | 0.84 | 0.74 | 0.27 | 0.34 | 0.14 | 0.25 |
| 0.50 | 0.85 | 0.75 | 0.29 | 0.29 | 0.23 | 0.26 |
| 0.55 | 0.86 | 0.77 | 0.46 | 0.41 | 0.46 | 0.25 |
| 0.60 | 0.85 | 0.78 | 0.68 | 0.62 | 0.71 | 0.24 |
| 0.65 | 0.83 | 0.79 | 0.80 | 0.78 | 0.82 | 0.25 |
| 0.70 | 0.78 | 0.76 | 0.82 | 0.83 | 0.83 | 0.26 |
| 0.75 | 0.68 | 0.69 | 0.79 | 0.80 | 0.81 | 0.22 |

| Pair | Mean ELF where the density is least |
| --- | --- |
| P–O | 0.80 |
| As–O | 0.74 |
| V–O | 0.30 |
| Ta–O | 0.33 |
| Cu–O | 0.15 |
| Cu–Cu | 0.16 |

Its maxima above 0.6 that lie over 0.45 Å from every nucleus mark bonding pairs, lone pairs, or the closed outer shell of an anion or a cation. One this close to a heavy atom can lie inside its core. In a void with almost no density the function is unreliable. Those over 0.5 Å beyond the nearest atom's covalent radius aren't listed. This is the highest beside each site.

| Nearest site | ELF | Fractional position | Distance (Å) | Next nearest | Its distance (Å) |
| --- | --- | --- | --- | --- | --- |
| O5 | 0.88 | 0.460 0.280 0.850 | 0.60 | Cu1 | 1.84 |
| O8 | 0.88 | 0.300 0.460 0.367 | 0.57 | Cu8 | 1.88 |
| O7 | 0.88 | 0.720 0.540 0.150 | 0.61 | Cu16 | 1.85 |
| O18 | 0.88 | 0.400 0.960 0.483 | 0.56 | Cu14 | 1.88 |
| O2 | 0.88 | 0.740 0.500 0.467 | 0.62 | Cu12 | 1.95 |
| O6 | 0.88 | 0.560 0.720 0.667 | 0.55 | As2 | 1.86 |
| O4 | 0.88 | 0.280 0.380 0.050 | 0.61 | Cu4 | 1.76 |
| O9 | 0.88 | 0.060 0.600 0.567 | 0.63 | Cu9 | 1.77 |
| O22 | 0.88 | 0.240 0.060 0.683 | 0.58 | Cu15 | 1.87 |
| O17 | 0.88 | 0.520 0.300 0.567 | 0.57 | As2 | 1.86 |
| O11 | 0.88 | 0.640 0.740 0.983 | 0.60 | Cu7 | 1.70 |
| O12 | 0.87 | 0.620 0.060 0.050 | 0.61 | Cu10 | 1.84 |
| O24 | 0.87 | 0.960 0.800 0.383 | 0.59 | Cu2 | 1.79 |
| Ta | 0.87 | 0.880 0.220 0.500 | 0.51 | O10 | 1.73 |
| O19 | 0.87 | 0.960 0.400 0.983 | 0.55 | P | 1.82 |
| O15 | 0.87 | 0.060 0.220 0.150 | 0.60 | Cu4 | 1.79 |
| O13 | 0.87 | 0.820 0.980 0.883 | 0.60 | P | 1.76 |
| O1 | 0.87 | 0.780 0.900 0.583 | 0.59 | Cu5 | 2.04 |
| O10 | 0.86 | 0.120 0.240 0.433 | 0.57 | Cu18 | 1.96 |
| O20 | 0.86 | 0.920 0.740 0.067 | 0.55 | Cu16 | 1.90 |
| O3 | 0.86 | 0.300 0.080 0.967 | 0.58 | Cu1 | 1.69 |
| O23 | 0.85 | 0.400 0.880 0.167 | 0.59 | Cu10 | 1.76 |
| O21 | 0.85 | 0.140 0.620 0.867 | 0.56 | Cu6 | 1.76 |
| O14 | 0.85 | 0.900 0.420 0.700 | 0.57 | Cu9 | 1.76 |
| O16 | 0.85 | 0.620 0.140 0.367 | 0.60 | Cu14 | 1.80 |
| V | 0.82 | 0.180 0.900 0.067 | 0.47 | O23 | 1.64 |

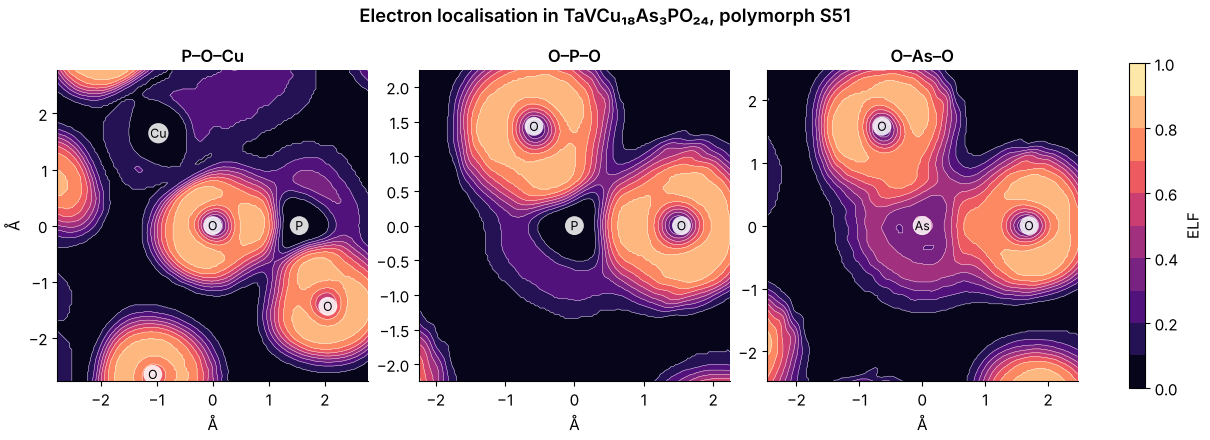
The electron localisation function of the valence electrons in planes through P–O–Cu, O–P–O and O–As–O. Atoms within 0.35 Å of a plane are labelled, and values inside their cores mean nothing. Any specks or ragged edges where the density is low are numerical noise.

VASP averages an electron's electrostatic energy in the smooth density over a small sphere round each nucleus. Between atoms of one element, a lower energy tends to bind the core electrons more tightly. It isn't a core level, which also feels exchange and correlation, and the true shape of the atom's own shells inside its sphere. So calculated core levels can split by more or less. These are VASP's values in eV, with the atoms in order of atomic number.

```
 average (electrostatic) potential at core
       1-120.3664       2-120.5487       3-120.4835       4-120.7303       5-121.0931
       6-120.9847       7-121.1256       8-121.0116       9-120.6848      10-120.4851
      11-120.7871      12-120.4952      13-120.8906      14-120.6478      15-120.6459
      16-120.6851      17-120.6118      18-120.6380      19-120.5066      20-120.5650
      21-120.5891      22-120.9727      23-120.6213      24-120.7646      25-135.7903
      26-103.3950      27 -59.1003      28 -59.3332      29 -59.0288      30 -59.3369
      31 -58.9710      32 -59.4328      33 -59.3083      34 -59.0995      35 -59.2967
      36 -59.3945      37 -59.0448      38 -58.9543      39 -59.0226      40 -59.3129
      41 -59.3488      42 -59.1109      43 -58.9690      44 -58.9240      45 -39.6880
      46 -39.5892      47 -39.5204      48 -96.6549
```

| Site | Energy at the core (eV) | Below the element's mean (eV) | Madelung potential of the Bader charges (V) | Of the nominal charges (V) |
| --- | --- | --- | --- | --- |
| Ta | -96.655 | 0.00 | -25.17 | -46.94 |
| V | -103.395 | 0.00 | -23.57 | -50.20 |
| Cu1 | -59.100 | -0.07 | -9.25 | -14.15 |
| Cu2 | -59.333 | +0.17 | -8.61 | -13.78 |
| Cu3 | -59.029 | -0.14 | -8.95 | -14.28 |
| Cu4 | -59.337 | +0.17 | -8.94 | -13.65 |
| Cu5 | -58.971 | -0.20 | -9.30 | -13.72 |
| Cu6 | -59.433 | +0.27 | -8.41 | -13.34 |
| Cu7 | -59.308 | +0.14 | -8.76 | -13.38 |
| Cu8 | -59.099 | -0.07 | -8.60 | -13.66 |
| Cu9 | -59.297 | +0.13 | -8.87 | -13.45 |
| Cu10 | -59.395 | +0.23 | -8.55 | -13.60 |
| Cu11 | -59.045 | -0.12 | -9.34 | -14.09 |
| Cu12 | -58.954 | -0.21 | -9.41 | -14.63 |
| Cu13 | -59.023 | -0.14 | -9.26 | -14.10 |
| Cu14 | -59.313 | +0.15 | -8.95 | -13.66 |
| Cu15 | -59.349 | +0.18 | -8.31 | -13.26 |
| Cu16 | -59.111 | -0.06 | -9.02 | -13.80 |
| Cu17 | -58.969 | -0.20 | -9.51 | -14.70 |
| Cu18 | -58.924 | -0.24 | -9.54 | -13.92 |
| As1 | -39.688 | +0.09 | -29.45 | -52.97 |
| As2 | -39.589 | -0.01 | -29.54 | -53.16 |
| As3 | -39.520 | -0.08 | -29.38 | -52.80 |
| P | -135.790 | 0.00 | -42.75 | -59.35 |
| O1 | -120.366 | -0.34 | +14.15 | +24.80 |
| O2 | -120.549 | -0.16 | +14.77 | +25.46 |
| O3 | -120.484 | -0.22 | +12.79 | +26.44 |
| O4 | -120.730 | +0.02 | +14.96 | +25.80 |
| O5 | -121.093 | +0.39 | +15.48 | +26.08 |
| O6 | -120.985 | +0.28 | +15.29 | +25.93 |
| O7 | -121.126 | +0.42 | +15.55 | +26.09 |
| O8 | -121.012 | +0.31 | +15.35 | +25.98 |
| O9 | -120.685 | -0.02 | +15.25 | +26.20 |
| O10 | -120.485 | -0.22 | +14.40 | +25.04 |
| O11 | -120.787 | +0.08 | +15.01 | +25.78 |
| O12 | -120.495 | -0.21 | +20.91 | +27.59 |
| O13 | -120.891 | +0.18 | +20.92 | +27.77 |
| O14 | -120.648 | -0.06 | +14.36 | +24.82 |
| O15 | -120.646 | -0.06 | +21.04 | +27.80 |
| O16 | -120.685 | -0.02 | +14.41 | +24.86 |
| O17 | -120.612 | -0.09 | +14.82 | +25.40 |
| O18 | -120.638 | -0.07 | +15.16 | +25.87 |
| O19 | -120.507 | -0.20 | +20.89 | +27.71 |
| O20 | -120.565 | -0.14 | +13.02 | +26.50 |
| O21 | -120.589 | -0.12 | +12.94 | +26.40 |
| O22 | -120.973 | +0.27 | +15.41 | +26.29 |
| O23 | -120.621 | -0.08 | +13.05 | +26.48 |
| O24 | -120.765 | +0.06 | +15.34 | +26.18 |

The Madelung potentials are Ewald sums over point charges at the other nuclei. A higher one binds electrons more tightly, but it leaves out the atom's own charge and the shapes of its neighbours, so it need not follow small shifts. Their energy, E = ½ Σ qV, is -11.31 eV per atom with the Bader charges and -32.09 with the nominal ones.

## Elastic constants of TaVCu18As3PO24, polymorph S51

The elastic tensor says how hard the crystal is to deform in each way, and so whether it is mechanically stable, how stiff a polycrystal or a film of it would be, and how fast sound travels in it. It is found here by straining the cell a little, relaxing the atoms and reading the stress.

### The set-up

The calculations are in VASP, with the projector augmented-wave method, plane waves up to 600 eV and r²SCAN+rVV10. The cell has 48 atoms, and its k-mesh is 3×3×2, centred on Γ. There is no spin polarisation or spin–orbit coupling. Every distorted cell keeps that mesh and the same Fourier grids, of which the finer is 120×120×144, so that the errors of the grids cancel between cells. VASP calculates one fixed geometry at a time, which is called a point, and a quasi-Newton optimiser outside it moves the atoms between points, with a first guess at the curvatures that it corrects as it goes. The first point of a run starts from rough orbitals in PBE.

These settings move the minimum a little, so the cell was relaxed again, from where an earlier relaxation had ended, and then the atoms alone. The points' volumes were 550.09, 548.68, 548.31, 548.85, 548.83, 548.50, 548.50, 548.50, 548.50, 548.50, 548.50, 548.50, 548.50, 548.50, 548.50 and 548.50 Å³. A soft crystal's stress depends strongly on where its atoms sit, so the limit on forces is 3 meV/Å, or 6 after eight points. VASP's input for the last of these points was:

```
ENCUT = 600
PREC = Normal
LASPH = True
GGA_COMPAT = False
LMAXMIX = 6
LREAL = False
ISIF = 2
ALGO = Normal
EDIFF = 2.4e-06
NELM = 100
NELMIN = 14
NBANDS = 253
ISMEAR = 0
SIGMA = 0.03
NGXF = 120
NGYF = 120
NGZF = 144
NGX = 54
NGY = 54
NGZ = 60
AMIX = 0.4
AMIX_MAG = 0.6
BMIX_MAG = 0.3
AMIN = 0.1
METAGGA = R2SCAN
LUSE_VDW = True
IVDW_NL = 2
BPARAM = 11.95
CPARAM = 0.0093
```

At the first point the electrons settled in these cycles, whose columns are the step, the energy in eV, its change, the change of the band energy, the number of evaluations, and the residuals of the orbitals and of the density:

```
DAV:   1    -0.508070504704E+03   -0.50807E+03   -0.27376E+01  8568   0.801E+01    0.322E+01
DAV:   2    -0.507901867050E+03    0.16864E+00   -0.30783E+01  6808   0.881E+01    0.434E+01
DAV:   3    -0.503190102366E+03    0.47118E+01   -0.65698E+01  7608   0.112E+02    0.232E+01
DAV:   4    -0.501471810194E+03    0.17183E+01   -0.60194E+00  8088   0.278E+01    0.202E+01
DAV:   5    -0.499717976281E+03    0.17538E+01   -0.36287E+00  8160   0.246E+01    0.930E+00
DAV:   6    -0.499833403589E+03   -0.11543E+00   -0.23278E+00  8352   0.162E+01    0.734E+00
DAV:   7    -0.499738466029E+03    0.94938E-01   -0.10604E+00  6744   0.115E+01    0.363E+00
DAV:   8    -0.499776693334E+03   -0.38227E-01   -0.40207E-01  6920   0.548E+00    0.295E+00
DAV:   9    -0.499717637270E+03    0.59056E-01   -0.36503E-01  7504   0.580E+00    0.121E+00
DAV:  10    -0.499721444487E+03   -0.38072E-02   -0.92489E-02  9536   0.222E+00    0.677E-01
DAV:  11    -0.499721534031E+03   -0.89544E-04   -0.10776E-02  7312   0.956E-01    0.490E-01
DAV:  12    -0.499722366980E+03   -0.83295E-03   -0.46685E-03  8792   0.846E-01    0.451E-01
DAV:  13    -0.499721775147E+03    0.59183E-03   -0.27645E-03  8280   0.683E-01    0.174E-01
DAV:  14    -0.499721625514E+03    0.14963E-03   -0.88161E-04  7080   0.415E-01    0.771E-02
DAV:  15    -0.499721646432E+03   -0.20918E-04   -0.51472E-04  8168   0.141E-01    0.611E-02
DAV:  16    -0.499721647324E+03   -0.89213E-06   -0.11086E-04  7856   0.782E-02    0.388E-02
DAV:  17    -0.499721648049E+03   -0.72511E-06   -0.25831E-05  5184   0.529E-02    0.209E-02
DAV:  18    -0.499721648400E+03   -0.35055E-06   -0.13407E-05  4616   0.374E-02
```

For each point the next listing has VASP's last cycle, its energy in eV and its stress, and then the largest force. The stress is in kbar, in the order xx, yy, zz, xy, yz, zx, and is positive in compression. Below, stresses are multiplied by −0.1, to be in GPa and positive in tension, and are put in the order xx, yy, zz, yz, xz, xy.

```
point 1
DAV:  18    -0.499721648400E+03   -0.35055E-06   -0.13407E-05  4616   0.374E-02
   1 F= -.49972165E+03 E0= -.49972165E+03  d E =-.152070E-11
  in kB     -10.26108   -10.12881   -10.01690     0.03054     0.04581     0.06395
  largest force 33.2 meV/Å
point 2
DAV:  12    -0.499722078418E+03   -0.71544E-07   -0.23144E-05  5192   0.440E-02
   1 F= -.49972208E+03 E0= -.49972208E+03  d E =-.123393E-11
  in kB      -8.05703    -8.10556    -8.07235     0.01559    -0.06201    -0.09508
  largest force 31.1 meV/Å
point 3
DAV:  12    -0.499722744738E+03   -0.79462E-06   -0.12947E-05  4600   0.253E-02
   1 F= -.49972274E+03 E0= -.49972274E+03  d E =-.483983E-11
  in kB      -7.41546    -7.33683    -7.35964     0.07328     0.05695    -0.10315
  largest force 15.7 meV/Å
point 4
DAV:  11    -0.499722914247E+03   -0.33279E-06   -0.17404E-05  5656   0.410E-02
   1 F= -.49972291E+03 E0= -.49972291E+03  d E =-.370986E-30
  in kB      -7.96900    -8.04805    -7.81001    -0.02599    -0.00844     0.04248
  largest force 22.3 meV/Å
point 5
DAV:   9    -0.499723181685E+03    0.53677E-06   -0.21114E-05  5320   0.458E-02
   1 F= -.49972318E+03 E0= -.49972318E+03  d E =-.121254E-30
  in kB      -8.60971    -8.59099    -8.56758    -0.03074    -0.04544     0.01497
  largest force 12.3 meV/Å
point 6
DAV:  10    -0.499723039875E+03   -0.23734E-07   -0.11406E-05  4656   0.233E-02
   1 F= -.49972304E+03 E0= -.49972304E+03  d E =-.510904E-30
  in kB      -7.80534    -7.79640    -7.74494     0.02665    -0.02193    -0.02743
  largest force 8.2 meV/Å
point 7
DAV:   5    -0.499723039923E+03    0.39727E-08   -0.58025E-07  2888   0.919E-03
   1 F= -.49972304E+03 E0= -.49972304E+03  d E =-.364950E-30
  in kB      -7.71156    -7.71830    -7.66387     0.03245    -0.01912    -0.02930
  largest force 9.4 meV/Å
point 8
DAV:  10    -0.499722719884E+03    0.13364E-05   -0.14373E-05  5472   0.330E-02
   1 F= -.49972272E+03 E0= -.49972272E+03  d E =-.173956E-30
  in kB      -7.85530    -7.90040    -7.88596     0.04464    -0.06271     0.03724
  largest force 19.2 meV/Å
point 9
DAV:   8    -0.499723062098E+03    0.79425E-06   -0.18802E-05  6208   0.450E-02
   1 F= -.49972306E+03 E0= -.49972306E+03  d E =-.780110E-31
  in kB      -7.96238    -7.96595    -7.93542     0.03864    -0.05870    -0.01383
  largest force 7.0 meV/Å
point 10
DAV:   8    -0.499722916806E+03    0.23508E-05   -0.11235E-05  5552   0.315E-02
   1 F= -.49972292E+03 E0= -.49972292E+03  d E =-.194009E-31
  in kB      -7.83302    -7.79448    -7.77594     0.02690    -0.11399    -0.02581
  largest force 10.8 meV/Å
point 11
DAV:  14    -0.499723037668E+03   -0.27212E-07   -0.44016E-07  2708   0.637E-03
   1 F= -.49972304E+03 E0= -.49972304E+03  d E =-.663317E-32
  in kB      -7.64371    -7.63492    -7.59911     0.02971    -0.08178    -0.01115
  largest force 5.2 meV/Å
point 12
DAV:  14    -0.499722951498E+03   -0.53325E-07   -0.59868E-07  2776   0.658E-03
   1 F= -.49972295E+03 E0= -.49972295E+03  d E =-.220838E-32
  in kB      -7.61644    -7.56830    -7.55895     0.00775    -0.12942     0.01448
  largest force 12.1 meV/Å
point 13
DAV:  14    -0.499723041849E+03   -0.42004E-07   -0.53575E-07  2750   0.616E-03
   1 F= -.49972304E+03 E0= -.49972304E+03  d E =-.142970E-32
  in kB      -7.64934    -7.60383    -7.58430     0.01423    -0.08253    -0.00490
  largest force 5.0 meV/Å
point 14
DAV:  14    -0.499723036933E+03   -0.20613E-07   -0.23568E-07  2690   0.445E-03
   1 F= -.49972304E+03 E0= -.49972304E+03  d E =-.963488E-33
  in kB      -7.65428    -7.63097    -7.61045     0.02273    -0.08074     0.00146
  largest force 5.2 meV/Å
point 15
DAV:  14    -0.499723048286E+03   -0.20853E-07   -0.21462E-07  2690   0.425E-03
   1 F= -.49972305E+03 E0= -.49972305E+03  d E =-.593258E-33
  in kB      -7.65924    -7.62789    -7.60472     0.02203    -0.07783    -0.00138
  largest force 3.8 meV/Å
point 16
DAV:  14    -0.499723048369E+03   -0.31941E-08   -0.23109E-08  2678   0.138E-03
   1 F= -.49972305E+03 E0= -.49972305E+03  d E =-.426343E-33
  in kB      -7.66716    -7.63589    -7.61245     0.02200    -0.07809    -0.00050
  largest force 3.3 meV/Å
```

The last point's cell, and its atoms' positions in Å and forces in eV/Å, follow. The atoms are in the order 24 O, 1 P, 1 V, 18 Cu, 3 As and 1 Ta.

```
  volume of cell :      548.50
      direct lattice vectors                 reciprocal lattice vectors
     8.208655224 -0.007818241 -0.001085633     0.121870699  0.043382414  0.051008372
    -2.774153214  7.784366028  0.007516383     0.000129408  0.128457182  0.053387155
    -2.323636170 -3.565117019  8.583817273     0.000015300 -0.000106996  0.116457989

 POSITION                                       TOTAL-FORCE (eV/Angst)
 -----------------------------------------------------------------------------------
      2.50320      5.37775      4.65394         0.000837     -0.000069      0.000516
      3.28671      2.66065      4.31471         0.000167      0.000053     -0.000040
     -0.48635     -3.05415      8.49698        -0.003024      0.000919     -0.001014
      1.04414      3.34468      0.23544        -0.000256      0.001119      0.000612
      0.99472     -0.26386      7.25187        -0.000437     -0.000235      0.000354
      0.99594      2.70010      5.86799         0.000200     -0.000137     -0.000068
      3.51934      3.50218      1.47801        -0.000354     -0.000025      0.000495
      0.82712      2.51923      3.01962        -0.000044      0.000359      0.000018
     -1.95591      2.85498      4.60560         0.000354      0.000526     -0.000460
     -1.06119     -0.02764      3.97553        -0.000066      0.000260      0.000558
      0.34127      2.09107      8.55216         0.000693      0.000262      0.000446
      4.90330      0.84337      0.21815        -0.001308     -0.000609      0.000014
      4.65502     -2.75335      7.39756        -0.000570     -0.001217      0.000169
      4.55361      0.21952      5.86240        -0.000442     -0.000119      0.000390
      7.15534      1.03686      1.32988        -0.001004     -0.001341      0.000039
      4.34027      0.01885      2.90881         0.000215     -0.000190      0.000462
      1.67178      0.36136      4.53731         0.000082     -0.000138     -0.000076
     -0.41227      5.21097      4.27487         0.000283      0.000401     -0.000670
      3.99037     -0.60023      8.53297        -0.000023     -0.001105     -0.000014
      5.52694      6.02082      0.46520         0.001257     -0.001845     -0.000365
     -2.60369      2.28230      7.33666         0.000912      0.001246     -0.000402
     -2.67202      5.25012      5.84492        -0.000107      0.000263     -0.000934
     -0.07699      6.02505      1.54432         0.000493      0.001719     -0.000961
     -2.89650      4.97403      3.06600         0.000212     -0.000002     -0.000764
      6.32558      1.42621      0.08645         0.000113      0.000030      0.000099
     -1.03650      6.57478      0.17134        -0.000525     -0.000547     -0.000173
      1.37043     -2.65801      7.32166         0.000739     -0.000071     -0.000011
      3.03026      4.59622      3.02923         0.000306     -0.000226     -0.000315
      0.66487      5.07512      5.85272         0.000032     -0.000416      0.000269
      1.30147      1.37856      1.48155        -0.000357      0.000185      0.000077
     -1.70448     -2.65080      6.66163         0.000512     -0.000425      0.000391
     -2.31483      0.01032      7.22036        -0.000129     -0.000197      0.000015
      2.23183      2.61060      7.42963        -0.000179      0.000621      0.000561
     -1.51360      2.01977      2.94574        -0.000180     -0.000141     -0.000044
      4.31110      2.49985      5.93626        -0.000086      0.000209      0.000449
      2.16860      6.60731      1.54587        -0.000209     -0.000215     -0.000088
     -0.85113      2.47414      6.55675        -0.000516      0.000795      0.000572
      3.92551      1.72142      2.14937         0.000173      0.000436      0.000023
      0.37070      4.31942      2.31294         0.000531     -0.000025     -0.000255
      2.10268     -0.61001      2.94317         0.000234     -0.000438      0.000309
     -0.20000     -0.16703      5.67013        -0.000061     -0.000299     -0.000305
      5.87564      3.95856      1.51712        -0.000037      0.000722     -0.000360
      2.81373     -0.00346      6.62081         0.000611     -0.000202      0.000161
     -0.51597     -0.87735      2.17575         0.000417      0.000072      0.000163
      2.62012      3.95809      0.08902         0.000014     -0.000060     -0.000274
      1.70352      2.06092      4.43337        -0.000073      0.000017     -0.000028
     -1.97705      4.55583      4.43706         0.000065     -0.000017      0.000212
      5.38787     -0.57289      4.36376         0.000534      0.000101      0.000248
 -----------------------------------------------------------------------------------
    total drift:                               -0.003789     -0.009232     -0.005589
```

This is the unstrained structure of polymorph S51. Reduced by its symmetry, with the conventional cell in Å and degrees and one atom of each site, it is:

```
P1; a 8.209, b 8.264, c 9.581, α 105.6, β 104.0, γ 109.7
Ta 0.854 0.160 0.508
V 0.168 0.854 0.019
Cu 0.425 0.050 0.853
Cu 0.723 0.753 0.352
Cu 0.600 0.964 0.681
Cu 0.294 0.256 0.172
Cu 0.017 0.015 0.776
Cu 0.087 0.387 0.841
Cu 0.764 0.732 0.865
Cu 0.053 0.417 0.343
Cu 0.937 0.639 0.691
Cu 0.630 0.932 0.179
Cu 0.338 0.668 0.763
Cu 0.663 0.336 0.250
Cu 0.351 0.678 0.269
Cu 0.380 0.079 0.343
Cu 0.258 0.281 0.660
Cu 0.965 0.590 0.176
Cu 0.680 0.353 0.771
Cu 0.010 0.003 0.253
As 0.496 0.514 0.010
As 0.523 0.502 0.516
As 0.183 0.822 0.516
P 0.837 0.189 0.010
O 0.776 0.940 0.541
O 0.736 0.573 0.502
O 0.242 0.061 0.990
O 0.284 0.442 0.027
O 0.480 0.353 0.845
O 0.538 0.660 0.683
O 0.656 0.529 0.172
O 0.364 0.485 0.351
O 0.120 0.612 0.536
O 0.072 0.209 0.463
O 0.569 0.725 0.996
O 0.645 0.121 0.025
O 0.825 0.042 0.862
O 0.864 0.342 0.683
O 0.985 0.205 0.155
O 0.678 0.158 0.339
O 0.451 0.289 0.528
O 0.394 0.898 0.497
O 0.896 0.379 0.994
O 0.958 0.799 0.054
O 0.156 0.685 0.854
O 0.200 0.986 0.680
O 0.331 0.856 0.179
O 0.019 0.802 0.356
Ta has 4 O at 1.86–1.89 Å; V has 4 O at 1.74–1.76 Å; Cu has 2 to 4 O at 1.87–2.37 Å; As has 4 O at 1.70–1.73 Å; P has 4 O at 1.54–1.56 Å.
```

Tensors and directions refer to the frame that has x along a and y in the plane of a and b. In it the conventional cell's vectors, in Å, are:

```
a = 8.2087 -0.0078 -0.0011
b = -2.7742 7.7844 0.0075
c = -2.3236 -3.5651 8.5838
```

### The strained cells

Hooke's law in Voigt's notation is σ = C ε, where the indices 1 to 6 stand for xx, yy, zz, yz, xz and xy, and a shear is the engineering strain, twice the tensor's entry. The symmetry of this cell leaves 21 independent constants. Each strain gives six stresses, and 6 strains fix them all. Each is taken with both signs, and half the difference of the two stresses is used, which cancels the stress at rest and the term of second order. In each run the first point has the atoms carried along by the strain, and the later ones relax them at a fixed cell. The last geometry is calculated again, from its own orbitals, since the stress settles later than the energy. The forces' change between such repeats is their noise, and can take them a little over the limit.

Strain 1 is ε₁ = 1%.

```
point 1
DAV:  17    -0.499681458635E+03   -0.14297E-06   -0.81673E-06  4632   0.355E-02
   1 F= -.49968146E+03 E0= -.49968146E+03  d E =-.169136E-30
  in kB     -33.68464   -15.01868   -21.48580    -1.83911     0.18260    -0.77819
  largest force 453.0 meV/Å
point 2
DAV:  12    -0.499700992856E+03    0.11113E-05   -0.14083E-05  4888   0.399E-02
   1 F= -.49970099E+03 E0= -.49970099E+03  d E =-.100821E-34
  in kB     -21.73767   -13.20507   -16.86443     0.45288    -0.33995    -0.68536
  largest force 40.9 meV/Å
point 3
DAV:  11    -0.499700576264E+03    0.21610E-07   -0.23367E-05  5172   0.523E-02
   1 F= -.49970058E+03 E0= -.49970058E+03  d E =-.272924E-36
  in kB     -22.31584   -14.04580   -17.69110     0.65168    -0.39136    -0.84415
  largest force 39.3 meV/Å
point 4
DAV:  10    -0.499701566268E+03    0.23364E-05   -0.17778E-05  5712   0.436E-02
   1 F= -.49970157E+03 E0= -.49970157E+03  d E =-.164910E-37
  in kB     -23.05092   -14.46268   -18.34731     0.59339    -0.41496    -0.78125
  largest force 16.0 meV/Å
point 5
DAV:  14    -0.499701618280E+03   -0.39159E-07   -0.71870E-07  2936   0.764E-03
   1 F= -.49970162E+03 E0= -.49970162E+03  d E =-.384725E-38
  in kB     -22.11183   -13.55754   -17.28753     0.57091    -0.39961    -0.74482
  largest force 14.3 meV/Å
point 6
DAV:  14    -0.499701624739E+03   -0.25881E-07   -0.54950E-07  2960   0.649E-03
   1 F= -.49970162E+03 E0= -.49970162E+03  d E =-.567824E-39
  in kB     -22.07961   -13.58188   -17.25201     0.57404    -0.39368    -0.75701
  largest force 8.7 meV/Å
point 7
DAV:  14    -0.499701632243E+03   -0.72192E-07   -0.93034E-07  2884   0.871E-03
   1 F= -.49970163E+03 E0= -.49970163E+03  d E =-.124655E-39
  in kB     -22.12417   -13.55861   -17.36984     0.54647    -0.45327    -0.72879
  largest force 8.4 meV/Å
point 8
DAV:  14    -0.499701670450E+03   -0.30494E-07   -0.48931E-07  2896   0.633E-03
   1 F= -.49970167E+03 E0= -.49970167E+03  d E =-.159921E-39
  in kB     -22.08869   -13.57540   -17.31603     0.58007    -0.38687    -0.76100
  largest force 4.7 meV/Å
point 9
DAV:  14    -0.499701656903E+03   -0.34946E-07   -0.41035E-07  2824   0.600E-03
   1 F= -.49970166E+03 E0= -.49970166E+03  d E =-.512965E-40
  in kB     -22.05840   -13.55424   -17.22585     0.57768    -0.43583    -0.74492
  largest force 7.1 meV/Å
point 10
DAV:  14    -0.499701672596E+03   -0.21690E-07   -0.35441E-07  2742   0.540E-03
   1 F= -.49970167E+03 E0= -.49970167E+03  d E =-.380874E-40
  in kB     -22.08123   -13.56426   -17.30287     0.56343    -0.40824    -0.73784
  largest force 5.6 meV/Å
point 11
DAV:  14    -0.499701672678E+03   -0.25175E-08   -0.25270E-08  2720   0.131E-03
   1 F= -.49970167E+03 E0= -.49970167E+03  d E =-.225811E-40
  in kB     -22.07893   -13.56291   -17.30443     0.56450    -0.40854    -0.73955
  largest force 2.7 meV/Å
```

The last point's cell, positions and forces are:

```
  volume of cell :      553.99
      direct lattice vectors                 reciprocal lattice vectors
     8.290741800 -0.007818200 -0.001085600     0.120664058  0.043382413  0.051008373
    -2.801894700  7.784366000  0.007516400     0.000128126  0.128457182  0.053387154
    -2.346872600 -3.565117000  8.583817300     0.000015148 -0.000106997  0.116457988

 POSITION                                       TOTAL-FORCE (eV/Angst)
 -----------------------------------------------------------------------------------
      2.52171      5.38104      4.64610        -0.000729      0.000120     -0.000251
      3.30493      2.65474      4.32820        -0.001111      0.000664      0.000060
     -0.49771     -3.05212      8.50013         0.002188     -0.000316     -0.000281
      1.06840      3.35151      0.22343         0.001022      0.000036     -0.000008
      1.01006     -0.25641      7.24545         0.000336     -0.000769      0.000382
      1.00233      2.69407      5.87510        -0.000457     -0.000083     -0.000245
      3.54427      3.49757      1.47646         0.000612      0.001127     -0.000689
      0.84512      2.52489      3.02237        -0.000019     -0.000389      0.000225
     -1.97204      2.84871      4.60388        -0.002177      0.000192     -0.000139
     -1.08118     -0.03939      3.98254         0.000014      0.000084      0.000164
      0.34909      2.09224      8.55437        -0.000567      0.000422     -0.000395
      4.96543      0.84685      0.20437         0.000569      0.000109     -0.000248
      4.70253     -2.74256      7.38869         0.000810      0.000243     -0.000547
      4.60188      0.20964      5.86802         0.000074      0.000065     -0.000049
      7.21702      1.03442      1.32540         0.001107      0.000036     -0.000130
      4.39257      0.02016      2.90708        -0.000498      0.000653     -0.000581
      1.68134      0.36022      4.53460         0.000820     -0.000227      0.000026
     -0.43001      5.20422      4.28179         0.000242     -0.000923      0.001167
      4.02993     -0.59600      8.53471         0.000552      0.000095      0.000288
      5.59204      6.02920      0.45964        -0.000230      0.000981     -0.001179
     -2.63306      2.29243      7.33191        -0.001269      0.000212      0.000023
     -2.69643      5.23880      5.85309         0.000553     -0.001111      0.001142
     -0.08810      6.02558      1.54419         0.000454     -0.000984      0.000157
     -2.92061      4.96975      3.07023         0.000230      0.000747      0.000388
      6.39025      1.42865      0.08004         0.000201      0.000136      0.000384
     -1.04850      6.57570      0.16975         0.000068      0.000967      0.001474
      1.39313     -2.65752      7.31945        -0.000213      0.000047     -0.000236
      3.05989      4.59166      3.02860        -0.000036     -0.000336     -0.000155
      0.67075      5.07391      5.84681         0.000045      0.000193     -0.000463
      1.31605      1.38346      1.48501        -0.000377     -0.000357      0.000385
     -1.71573     -2.64473      6.67358        -0.000317      0.000053      0.000393
     -2.33461      0.01400      7.21963        -0.000293     -0.000207     -0.000336
      2.25377      2.61358      7.43237        -0.000349     -0.000109      0.000223
     -1.52262      2.01673      2.94391        -0.000672     -0.000205      0.000057
      4.34742      2.49671      5.93950         0.000004     -0.000050      0.000855
      2.18803      6.60985      1.54217         0.000437      0.000371      0.000132
     -0.86332      2.47545      6.55952        -0.001518     -0.002137     -0.000782
      3.96026      1.71780      2.14480         0.000390      0.000332      0.000440
      0.37768      4.32460      2.31635         0.000227     -0.000545     -0.000234
      2.12448     -0.61143      2.94524         0.000068      0.000309     -0.000460
     -0.20184     -0.17107      5.66990        -0.000193     -0.000216     -0.000290
      5.92849      3.95614      1.51969         0.000073      0.000008     -0.000132
      2.84531     -0.00567      6.61846         0.000295      0.001447      0.000550
     -0.51154     -0.87588      2.17750        -0.000192     -0.000812     -0.000404
      2.64938      3.95776      0.08329        -0.001172     -0.000521      0.000357
      1.71711      2.06155      4.43995         0.000388     -0.000133     -0.000433
     -1.99817      4.55127      4.44158         0.000911      0.000211     -0.000610
      5.44164     -0.56984      4.36377        -0.000304      0.000570      0.000006
 -----------------------------------------------------------------------------------
    total drift:                               -0.005229     -0.013738     -0.009223
```

Strain 1 reversed is ε₁ = −1%.

```
point 1
DAV:  18    -0.499670134503E+03   -0.21665E-06   -0.22003E-05  5272   0.370E-02
   1 F= -.49967013E+03 E0= -.49967013E+03  d E =-.426721E-13
  in kB      21.45385     1.15089     8.17890     2.33237    -0.42687     0.65144
  largest force 498.2 meV/Å
point 2
DAV:  14    -0.499690375664E+03    0.76325E-07   -0.27105E-06  3208   0.160E-02
   1 F= -.49969038E+03 E0= -.49969038E+03  d E =-.314034E-23
  in kB       7.92079    -1.77068     1.94732    -0.02532     0.36161     0.49157
  largest force 73.4 meV/Å
point 3
DAV:  13    -0.499689094573E+03   -0.74144E-06   -0.12688E-05  4930   0.243E-02
   1 F= -.49968909E+03 E0= -.49968909E+03  d E =-.316648E-17
  in kB       7.40042    -1.06974     3.12364    -0.58356     0.34679     0.66971
  largest force 59.8 meV/Å
point 4
DAV:  12    -0.499691565789E+03    0.16753E-05   -0.16253E-05  5032   0.460E-02
   1 F= -.49969157E+03 E0= -.49969157E+03  d E =-.247615E-16
  in kB       7.93809    -1.21896     3.06789    -0.46926     0.38325     0.67714
  largest force 27.6 meV/Å
point 5
DAV:  14    -0.499691664490E+03   -0.13133E-07   -0.68375E-07  2960   0.763E-03
   1 F= -.49969166E+03 E0= -.49969166E+03  d E =-.173556E-15
  in kB       7.70319    -1.33339     2.88281    -0.53361     0.36513     0.68516
  largest force 25.4 meV/Å
point 6
DAV:  14    -0.499691854599E+03   -0.46530E-07   -0.58385E-07  2930   0.714E-03
   1 F= -.49969185E+03 E0= -.49969185E+03  d E =-.911172E-15
  in kB       7.71664    -1.44644     2.66587    -0.41879     0.34966     0.65598
  largest force 18.5 meV/Å
point 7
DAV:  14    -0.499691849534E+03   -0.34284E-07   -0.52608E-07  2960   0.625E-03
   1 F= -.49969185E+03 E0= -.49969185E+03  d E =-.203716E-14
  in kB       7.76236    -1.44434     2.73433    -0.37540     0.39839     0.56997
  largest force 16.5 meV/Å
point 8
DAV:  14    -0.499691929245E+03   -0.41829E-07   -0.61150E-07  2840   0.710E-03
   1 F= -.49969193E+03 E0= -.49969193E+03  d E =-.972584E-14
  in kB       7.73602    -1.42467     2.70658    -0.40955     0.37820     0.63036
  largest force 10.0 meV/Å
point 9
DAV:  14    -0.499691959028E+03   -0.43066E-07   -0.42095E-07  2818   0.594E-03
   1 F= -.49969196E+03 E0= -.49969196E+03  d E =-.328029E-13
  in kB       7.67409    -1.46458     2.65589    -0.41684     0.38818     0.59928
  largest force 10.1 meV/Å
point 10
DAV:  14    -0.499692008430E+03   -0.53558E-07   -0.59448E-07  2780   0.669E-03
   1 F= -.49969201E+03 E0= -.49969201E+03  d E =-.551189E-13
  in kB       7.66546    -1.47979     2.62011    -0.39411     0.41040     0.58472
  largest force 9.2 meV/Å
point 11
DAV:  14    -0.499691944098E+03   -0.63454E-07   -0.68871E-07  2906   0.743E-03
   1 F= -.49969194E+03 E0= -.49969194E+03  d E =-.926799E-13
  in kB       7.65036    -1.43252     2.61087    -0.40832     0.38013     0.61391
  largest force 13.5 meV/Å
point 12
DAV:  14    -0.499692014772E+03   -0.46828E-07   -0.59014E-07  2928   0.686E-03
   1 F= -.49969201E+03 E0= -.49969201E+03  d E =-.123685E-12
  in kB       7.66783    -1.44665     2.65903    -0.40242     0.40315     0.59711
  largest force 4.6 meV/Å
point 13
DAV:  14    -0.499692014944E+03   -0.45256E-08   -0.38345E-08  2714   0.158E-03
   1 F= -.49969201E+03 E0= -.49969201E+03  d E =-.164110E-12
  in kB       7.65447    -1.46148     2.64768    -0.40330     0.40431     0.59732
  largest force 3.8 meV/Å
```

The last point's cell, positions and forces are:

```
  volume of cell :      543.02
      direct lattice vectors                 reciprocal lattice vectors
     8.126568600 -0.007818200 -0.001085600     0.123101717  0.043382415  0.051008372
    -2.746411700  7.784366000  0.007516400     0.000130715  0.128457182  0.053387154
    -2.300399800 -3.565117000  8.583817300     0.000015454 -0.000106997  0.116457988

 POSITION                                       TOTAL-FORCE (eV/Angst)
 -----------------------------------------------------------------------------------
      2.49221      5.37361      4.66686         0.000854     -0.000389      0.000918
      3.26934      2.66613      4.30007         0.000033     -0.000624      0.000192
     -0.48804     -3.05374      8.48851        -0.000609     -0.000650     -0.000655
      1.01746      3.34130      0.24945         0.000950     -0.000531     -0.000546
      0.97796     -0.27258      7.26062        -0.000482      0.000960     -0.000230
      0.99192      2.70760      5.86016         0.001128     -0.000328      0.000313
      3.49178      3.50568      1.48156        -0.000003     -0.001022      0.000544
      0.81004      2.51542      3.01616        -0.000686     -0.000066      0.000233
     -1.93499      2.86443      4.60573        -0.000142      0.000366      0.000507
     -1.04152     -0.01410      3.97193        -0.000845      0.001709     -0.001192
      0.33430      2.08997      8.55095         0.000312     -0.000331      0.000716
      4.83569      0.83418      0.23116        -0.001013      0.001569      0.001001
      4.60456     -2.77047      7.40865        -0.001012      0.000149      0.000535
      4.50522      0.22941      5.85807        -0.000559      0.001081     -0.000100
      7.08636      1.03186      1.33658        -0.000211      0.001042     -0.000044
      4.28993      0.01721      2.91209         0.000132     -0.001439      0.000858
      1.66243      0.36316      4.53985        -0.000032      0.000148     -0.000069
     -0.38972      5.22073      4.26480         0.000924     -0.000926     -0.001255
      3.94660     -0.61111      8.53220         0.000332      0.001736      0.000124
      5.46372      6.00605      0.46858        -0.000748      0.000638      0.000900
     -2.57333      2.27449      7.33958         0.001495      0.001249      0.000282
     -2.64399      5.26497      5.83319        -0.000542      0.003656     -0.000878
     -0.06676      6.02884      1.54208         0.002625      0.000353      0.000412
     -2.86755      4.98054      3.05898         0.000128      0.000061     -0.000347
      6.25602      1.41734      0.09354        -0.000352     -0.000070     -0.000602
     -1.02612      6.57525      0.16996        -0.003087     -0.002187     -0.000410
      1.34853     -2.66006      7.31989        -0.000525      0.000572     -0.000854
      3.00144      4.60019      3.03262        -0.000028     -0.000169     -0.000225
      0.66161      5.07530      5.85692        -0.000153      0.000200      0.000090
      1.28420      1.37488      1.47728        -0.000673     -0.000195     -0.000214
     -1.69089     -2.65102      6.65478         0.000472     -0.001225     -0.000063
     -2.29689      0.00639      7.22299         0.000292     -0.000499      0.000378
      2.21152      2.60576      7.42612         0.000333      0.000193     -0.000455
     -1.50723      2.02108      2.94732         0.000396     -0.000660     -0.000103
      4.27658      2.50369      5.93070        -0.000131     -0.000481     -0.000051
      2.14964      6.60332      1.55161         0.000050     -0.000298      0.000093
     -0.83676      2.47866      6.55545        -0.000397     -0.000085     -0.000048
      3.88963      1.72391      2.15488        -0.000535     -0.000280      0.000038
      0.36603      4.31786      2.30798         0.000018     -0.000699      0.000544
      2.07950     -0.60643      2.93970        -0.000206     -0.000348     -0.000082
     -0.19748     -0.16150      5.67236         0.000133     -0.000527      0.000406
      5.82326      3.95929      1.51308         0.000053     -0.000405     -0.000337
      2.78171     -0.00090      6.62516        -0.000563     -0.001722     -0.000854
     -0.51967     -0.88058      2.17391         0.000127      0.001762     -0.000033
      2.58988      3.95883      0.09634         0.000685     -0.000015      0.000383
      1.69030      2.06073      4.42584         0.000270      0.000084     -0.000017
     -1.95135      4.56325      4.43042         0.001002      0.000520     -0.001122
      5.33506     -0.57657      4.36596         0.000787     -0.001878      0.001320
 -----------------------------------------------------------------------------------
    total drift:                                0.003612     -0.010474      0.006571
```

Strain 2 is ε₂ = 1%.

```
point 1
DAV:  17    -0.499681365116E+03   -0.51995E-06   -0.15727E-05  5728   0.311E-02
   1 F= -.49968137E+03 E0= -.49968137E+03  d E =-.451733E-30
  in kB     -15.06881   -32.96594   -19.00663     1.54499    -0.74279     0.85808
  largest force 540.4 meV/Å
point 2
DAV:  13    -0.499704281063E+03   -0.70440E-06   -0.17553E-05  5122   0.233E-02
   1 F= -.49970428E+03 E0= -.49970428E+03  d E =-.176957E-43
  in kB     -13.12410   -17.83566   -15.18931     1.61670    -1.37331     0.50256
  largest force 109.9 meV/Å
point 3
DAV:  13    -0.499695937214E+03    0.78203E-06   -0.20891E-05  5584   0.423E-02
   1 F= -.49969594E+03 E0= -.49969594E+03  d E =-.232235E-40
  in kB     -13.22442   -16.24828   -16.11968     1.79255    -1.54723     0.29597
  largest force 189.6 meV/Å
point 4
DAV:  13    -0.499706151351E+03   -0.49721E-06   -0.13264E-05  5296   0.283E-02
   1 F= -.49970615E+03 E0= -.49970615E+03  d E =-.295005E-42
  in kB     -13.61149   -18.59641   -16.18797     1.71826    -1.54667     0.49956
  largest force 21.5 meV/Å
point 5
DAV:  14    -0.499706065672E+03   -0.60805E-07   -0.11016E-06  2940   0.103E-02
   1 F= -.49970607E+03 E0= -.49970607E+03  d E =-.133769E-42
  in kB     -13.59059   -18.55100   -16.11984     1.67083    -1.57013     0.57101
  largest force 19.6 meV/Å
point 6
DAV:  14    -0.499706259683E+03   -0.28565E-07   -0.70854E-07  2960   0.747E-03
   1 F= -.49970626E+03 E0= -.49970626E+03  d E =-.652416E-42
  in kB     -13.56196   -18.54516   -16.09890     1.70828    -1.55419     0.55975
  largest force 12.8 meV/Å
point 7
DAV:  14    -0.499706251657E+03   -0.42703E-07   -0.54434E-07  2864   0.698E-03
   1 F= -.49970625E+03 E0= -.49970625E+03  d E =-.127849E-41
  in kB     -13.55111   -18.50512   -16.09316     1.68623    -1.57386     0.56130
  largest force 14.4 meV/Å
point 8
DAV:  14    -0.499706306175E+03   -0.27634E-07   -0.43995E-07  2754   0.633E-03
   1 F= -.49970631E+03 E0= -.49970631E+03  d E =-.148317E-41
  in kB     -13.56248   -18.53467   -16.12701     1.69386    -1.55778     0.57666
  largest force 10.3 meV/Å
point 9
DAV:  14    -0.499706291430E+03   -0.67812E-07   -0.73206E-07  2796   0.779E-03
   1 F= -.49970629E+03 E0= -.49970629E+03  d E =-.121158E-41
  in kB     -13.52166   -18.50794   -16.05949     1.69996    -1.59298     0.58345
  largest force 8.3 meV/Å
point 10
DAV:  14    -0.499706316877E+03   -0.50575E-07   -0.53904E-07  2816   0.641E-03
   1 F= -.49970632E+03 E0= -.49970632E+03  d E =-.212351E-41
  in kB     -13.54830   -18.53470   -16.09471     1.69733    -1.56239     0.56381
  largest force 7.7 meV/Å
point 11
DAV:  14    -0.499706312886E+03   -0.29875E-07   -0.40696E-07  2768   0.607E-03
   1 F= -.49970631E+03 E0= -.49970631E+03  d E =-.261406E-41
  in kB     -13.53615   -18.51006   -16.10319     1.68685    -1.57525     0.60366
  largest force 8.4 meV/Å
point 12
DAV:  14    -0.499706325911E+03   -0.24258E-07   -0.27218E-07  2728   0.480E-03
   1 F= -.49970633E+03 E0= -.49970633E+03  d E =-.204795E-41
  in kB     -13.53400   -18.50909   -16.06824     1.69678    -1.57959     0.57431
  largest force 6.0 meV/Å
point 13
DAV:  14    -0.499706326002E+03   -0.27867E-08   -0.27808E-08  2714   0.138E-03
   1 F= -.49970633E+03 E0= -.49970633E+03  d E =-.227524E-41
  in kB     -13.53953   -18.51383   -16.07326     1.69692    -1.57903     0.57433
  largest force 4.1 meV/Å
```

The last point's cell, positions and forces are:

```
  volume of cell :      553.99
      direct lattice vectors                 reciprocal lattice vectors
     8.208655200 -0.007896400 -0.001085600     0.121870699  0.042952885  0.051008373
    -2.774153200  7.862209700  0.007516400     0.000129408  0.127185328  0.053387154
    -2.323636200 -3.600768200  8.583817300     0.000015300 -0.000105937  0.116457988

 POSITION                                       TOTAL-FORCE (eV/Angst)
 -----------------------------------------------------------------------------------
      2.49668      5.44848      4.63308        -0.000373     -0.000242      0.000144
      3.28470      2.69168      4.32147        -0.000048     -0.000523      0.000185
     -0.48352     -3.10041      8.51446        -0.000668     -0.000320     -0.000763
      1.04362      3.37781      0.23009        -0.000575      0.000855     -0.000210
      0.99562     -0.25817      7.24788         0.000187      0.000028     -0.000233
      0.99319      2.71855      5.87101        -0.000154      0.000131      0.000154
      3.51413      3.52826      1.48072        -0.000519     -0.000195     -0.000072
      0.83047      2.55048      3.01681         0.000880     -0.000115     -0.000323
     -1.95046      2.89081      4.60488         0.000863     -0.000903      0.000409
     -1.05751     -0.04434      3.96658         0.000266     -0.001167     -0.001732
      0.33762      2.09332      8.55992         0.000333      0.000252     -0.000393
      4.90549      0.85812      0.21238         0.000231      0.000084      0.000044
      4.66059     -2.76372      7.39628        -0.000010      0.000318     -0.000584
      4.55984      0.21924      5.85730         0.000362     -0.000338     -0.000075
      7.15308      1.06037      1.33224        -0.000569      0.000608     -0.000350
      4.34887      0.02257      2.89655        -0.000480     -0.000237     -0.000013
      1.67580      0.38323      4.52930         0.000240      0.000199      0.000541
     -0.41423      5.25399      4.27927        -0.000226      0.000377     -0.000210
      3.98300     -0.61270      8.53504        -0.000785     -0.000173     -0.000231
      5.52027      6.09774      0.47296         0.000523     -0.000250     -0.000742
     -2.61011      2.30952      7.34287        -0.000751      0.000442      0.000545
     -2.67392      5.28936      5.84708        -0.000887     -0.002603      0.002447
     -0.08492      6.08282      1.55598         0.000359      0.000657     -0.000515
     -2.89415      5.01030      3.06420        -0.000931     -0.000883      0.000571
      6.32625      1.44794      0.08643         0.000078     -0.000135      0.000005
     -1.03812      6.64048      0.18080        -0.000398      0.003842     -0.001286
      1.36991     -2.68962      7.32009         0.000074      0.000316      0.000659
      3.02816      4.64043      3.02323         0.000339     -0.000074      0.000023
      0.67277      5.12758      5.85045         0.000209     -0.000237      0.000414
      1.30203      1.39354      1.48538        -0.000128     -0.000232      0.000305
     -1.70050     -2.67647      6.66779        -0.000428     -0.000052     -0.000086
     -2.31474      0.01035      7.21725         0.000239     -0.000255     -0.000223
      2.22589      2.63465      7.43410         0.000044     -0.000168      0.000448
     -1.51405      2.04549      2.94764        -0.000148     -0.000081     -0.000118
      4.31140      2.52293      5.93888         0.000036     -0.000064      0.000201
      2.16860      6.67187      1.54015         0.000667     -0.000117      0.000262
     -0.85563      2.49546      6.56225         0.000653      0.000050     -0.000694
      3.92717      1.73692      2.14715        -0.000043      0.000061     -0.000088
      0.36975      4.36521      2.31547         0.000506     -0.000215      0.000211
      2.10185     -0.61241      2.94707         0.000339      0.000083      0.000467
     -0.19141     -0.17011      5.66081        -0.000137     -0.000315      0.000347
      5.87483      3.98947      1.51759        -0.000151     -0.000185     -0.000169
      2.81778      0.00280      6.61938         0.000385      0.000617      0.000114
     -0.51379     -0.88647      2.17739         0.000477      0.001394      0.000912
      2.62001      3.99345      0.08959        -0.000002     -0.000865     -0.000278
      1.70271      2.08545      4.43244        -0.000234      0.000040      0.000131
     -1.97778      4.59347      4.43762         0.000390      0.000192     -0.000073
      5.38726     -0.57843      4.35533        -0.000035      0.000397     -0.000080
 -----------------------------------------------------------------------------------
    total drift:                                0.006331     -0.005602     -0.012462
```

Strain 2 reversed is ε₂ = −1%.

```
point 1
DAV:  18    -0.499671942043E+03    0.22155E-06   -0.15617E-05  4888   0.391E-02
   1 F= -.49967194E+03 E0= -.49967194E+03  d E =-.162433E-14
  in kB       0.31568    20.16213     4.63151    -1.62303     0.40338    -0.91102
  largest force 595.6 meV/Å
point 2
DAV:  14    -0.499696310420E+03    0.38846E-06   -0.41001E-06  3428   0.211E-02
   1 F= -.49969631E+03 E0= -.49969631E+03  d E =-.131755E-24
  in kB      -2.08813     4.43896     0.80402    -1.53597     1.14567    -0.62376
  largest force 83.6 meV/Å
point 3
DAV:  14    -0.499685793669E+03    0.12862E-05   -0.11002E-05  4724   0.354E-02
   1 F= -.49968579E+03 E0= -.49968579E+03  d E =-.102260E-19
  in kB      -1.25364     1.52591     0.57482    -1.94715     1.85387    -0.55357
  largest force 141.2 meV/Å
point 4
DAV:  14    -0.499698540884E+03   -0.43394E-07   -0.73629E-06  3776   0.220E-02
   1 F= -.49969854E+03 E0= -.49969854E+03  d E =-.441238E-25
  in kB      -0.98106     4.27102     1.92030    -1.68039     1.52172    -0.72960
  largest force 31.4 meV/Å
point 5
DAV:  14    -0.499697330452E+03    0.17630E-07   -0.27172E-06  3104   0.163E-02
   1 F= -.49969733E+03 E0= -.49969733E+03  d E =-.511326E-24
  in kB      -0.88946     4.14497     1.74292    -1.72596     1.71620    -0.75700
  largest force 45.6 meV/Å
point 6
DAV:  14    -0.499698974203E+03   -0.12515E-08   -0.16000E-06  3008   0.117E-02
   1 F= -.49969897E+03 E0= -.49969897E+03  d E =-.262206E-17
  in kB      -1.27068     4.27463     1.55311    -1.70474     1.51739    -0.74212
  largest force 12.0 meV/Å
point 7
DAV:  14    -0.499698841041E+03   -0.50321E-07   -0.10945E-06  2960   0.896E-03
   1 F= -.49969884E+03 E0= -.49969884E+03  d E =-.607175E-17
  in kB      -1.38371     4.27426     1.39424    -1.70574     1.52827    -0.70787
  largest force 18.0 meV/Å
point 8
DAV:  14    -0.499698998784E+03   -0.30785E-07   -0.76026E-07  2914   0.785E-03
   1 F= -.49969900E+03 E0= -.49969900E+03  d E =-.193621E-16
  in kB      -1.33700     4.21950     1.50746    -1.69930     1.52168    -0.73760
  largest force 7.2 meV/Å
point 9
DAV:  14    -0.499698994614E+03   -0.43547E-07   -0.54434E-07  2858   0.672E-03
   1 F= -.49969899E+03 E0= -.49969899E+03  d E =-.468739E-16
  in kB      -1.39770     4.11840     1.42261    -1.70244     1.56211    -0.73646
  largest force 11.6 meV/Å
point 10
DAV:  14    -0.499698997068E+03   -0.37966E-07   -0.60195E-07  2816   0.710E-03
   1 F= -.49969900E+03 E0= -.49969900E+03  d E =-.143213E-15
  in kB      -1.38994     4.18539     1.42031    -1.70506     1.51049    -0.72277
  largest force 4.6 meV/Å
point 11
DAV:  14    -0.499698997276E+03   -0.45184E-08   -0.35045E-08  2696   0.147E-03
   1 F= -.49969900E+03 E0= -.49969900E+03  d E =-.280585E-15
  in kB      -1.40726     4.16702     1.40240    -1.70559     1.51082    -0.72284
  largest force 4.5 meV/Å
```

The last point's cell, positions and forces are:

```
  volume of cell :      543.02
      direct lattice vectors                 reciprocal lattice vectors
     8.208655200 -0.007740000 -0.001085600     0.121870699  0.043820621  0.051008372
    -2.774153200  7.706522300  0.007516400     0.000129407  0.129754729  0.053387154
    -2.323636200 -3.529465800  8.583817300     0.000015300 -0.000108077  0.116457988

 POSITION                                       TOTAL-FORCE (eV/Angst)
 -----------------------------------------------------------------------------------
      2.51811      5.30533      4.68199         0.000998     -0.000283     -0.000493
      3.28849      2.62617      4.30683        -0.000495      0.000480      0.000701
     -0.49903     -3.00429      8.47371        -0.000058     -0.000106      0.000415
      1.04345      3.31783      0.24360         0.000351     -0.000367      0.000289
      0.99274     -0.26726      7.25747         0.000205      0.000035      0.000487
      0.99949      2.67840      5.86468        -0.000885     -0.001138      0.000124
      3.52319      3.47476      1.47791         0.001340      0.000641      0.000052
      0.82259      2.48711      3.02228         0.000106      0.000410     -0.000387
     -1.96394      2.82116      4.60354        -0.001235     -0.000428     -0.000159
     -1.06549     -0.00837      3.98755         0.000542      0.000060      0.000828
      0.34954      2.09052      8.54898        -0.002082      0.000942     -0.000434
      4.89577      0.82897      0.22546        -0.000151      0.000532     -0.000232
      4.64471     -2.74565      7.40026         0.000653     -0.000150     -0.000252
      4.54682      0.21753      5.87014         0.000056      0.000257      0.000527
      7.15307      1.00950      1.32857         0.001027     -0.001586      0.000727
      4.33153      0.01267      2.92522        -0.000002      0.001061     -0.000657
      1.66719      0.33709      4.54396        -0.000289     -0.001019      0.000202
     -0.40550      5.16408      4.26602         0.000781     -0.001101     -0.000204
      3.99615     -0.59034      8.53257         0.002612      0.000616      0.000531
      5.53661      5.94058      0.45413        -0.000510      0.000972     -0.000107
     -2.59410      2.25999      7.32727        -0.001248     -0.000505     -0.000721
     -2.66700      5.21331      5.83981         0.001019      0.002136     -0.002450
     -0.06691      5.97245      1.52832        -0.001633      0.000641      0.000164
     -2.89647      4.94093      3.06580         0.001946      0.000320     -0.000199
      6.32071      1.40200      0.08742        -0.000673     -0.000574     -0.000211
     -1.03489      6.51180      0.15798         0.000796     -0.003409      0.002814
      1.37134     -2.62737      7.32070        -0.000420     -0.000070     -0.000379
      3.03424      4.54906      3.04064        -0.000430     -0.000212     -0.000092
      0.65787      5.02322      5.85345        -0.000362     -0.000515     -0.000363
      1.29780      1.36528      1.47546         0.000641      0.000349     -0.000248
     -1.70846     -2.62453      6.65702         0.000027      0.000685     -0.000139
     -2.31544      0.00943      7.22544        -0.000084      0.000452      0.000354
      2.23885      2.58405      7.42408        -0.000108     -0.000510     -0.000273
     -1.51462      1.99499      2.94271         0.000182     -0.000161      0.000505
      4.31243      2.47765      5.93153        -0.000364     -0.000414      0.000453
      2.16934      6.54020      1.55729        -0.000676     -0.000072     -0.000165
     -0.84459      2.45476      6.55009        -0.000383     -0.001075     -0.000139
      3.92253      1.70273      2.15184         0.000525     -0.000069      0.000157
      0.37159      4.27551      2.30762        -0.000098      0.000861     -0.000759
      2.10387     -0.60488      2.93543         0.000048      0.000931     -0.000544
     -0.20774     -0.16110      5.68039         0.000487      0.000448     -0.000320
      5.87719      3.92800      1.51661         0.000390     -0.000014     -0.000310
      2.80904     -0.01092      6.62363        -0.000169     -0.000022     -0.000061
     -0.51848     -0.86888      2.17331        -0.001629     -0.000903      0.000432
      2.62095      3.92477      0.09095         0.000543      0.000005      0.000729
      1.70373      2.03386      4.43309        -0.000413      0.000245     -0.000773
     -1.97379      4.51987      4.43439         0.001165      0.001051      0.000443
      5.39002     -0.56877      4.37545        -0.002042      0.000571      0.000141
 -----------------------------------------------------------------------------------
    total drift:                               -0.011348     -0.003682      0.014023
```

Strain 3 is ε₃ = 1%.

```
point 1
DAV:  16    -0.499674451332E+03    0.20692E-05   -0.88606E-06  4976   0.351E-02
   1 F= -.49967445E+03 E0= -.49967445E+03  d E =-.894189E-19
  in kB     -21.61066   -19.08108   -38.33066     3.23280    -1.73803    -0.57806
  largest force 286.1 meV/Å
point 2
DAV:  13    -0.499691076907E+03   -0.41014E-06   -0.21298E-05  5730   0.213E-02
   1 F= -.49969108E+03 E0= -.49969108E+03  d E =-.541521E-14
  in kB     -16.67868   -15.42918   -26.75015     1.36861    -1.34176    -0.41428
  largest force 50.0 meV/Å
point 3
DAV:  11    -0.499691678271E+03    0.10644E-06   -0.16106E-05  5002   0.454E-02
   1 F= -.49969168E+03 E0= -.49969168E+03  d E =-.731316E-11
  in kB     -17.36196   -16.18179   -27.75702     1.11217    -1.38366    -0.19832
  largest force 49.7 meV/Å
point 4
DAV:  11    -0.499692093651E+03    0.44855E-06   -0.14043E-05  5370   0.387E-02
   1 F= -.49969209E+03 E0= -.49969209E+03  d E =-.627646E-28
  in kB     -17.40487   -16.16587   -28.02558     1.15690    -1.46963    -0.21092
  largest force 26.5 meV/Å
point 5
DAV:  14    -0.499692205230E+03   -0.27132E-07   -0.75341E-07  2960   0.821E-03
   1 F= -.49969221E+03 E0= -.49969221E+03  d E =-.481143E-32
  in kB     -17.33970   -16.16664   -27.89019     1.28666    -1.43494    -0.23714
  largest force 16.9 meV/Å
point 6
DAV:  14    -0.499692212681E+03   -0.67477E-07   -0.11710E-06  2954   0.101E-02
   1 F= -.49969221E+03 E0= -.49969221E+03  d E =-.409216E-34
  in kB     -17.30979   -16.08097   -27.80733     1.20227    -1.49271    -0.17250
  largest force 11.8 meV/Å
point 7
DAV:  14    -0.499692246421E+03   -0.45118E-07   -0.52664E-07  2944   0.675E-03
   1 F= -.49969225E+03 E0= -.49969225E+03  d E =-.175413E-34
  in kB     -17.27799   -16.09590   -27.84280     1.18066    -1.46557    -0.19757
  largest force 29.7 meV/Å
point 8
DAV:  14    -0.499692300683E+03   -0.28958E-07   -0.34294E-07  2768   0.513E-03
   1 F= -.49969230E+03 E0= -.49969230E+03  d E =-.389729E-35
  in kB     -17.30110   -16.13166   -27.85510     1.21739    -1.48493    -0.18632
  largest force 13.2 meV/Å
point 9
DAV:  14    -0.499692302205E+03   -0.17761E-07   -0.29301E-07  2738   0.549E-03
   1 F= -.49969230E+03 E0= -.49969230E+03  d E =-.230959E-35
  in kB     -17.27638   -16.11516   -27.82250     1.22389    -1.46624    -0.18937
  largest force 6.1 meV/Å
point 10
DAV:  14    -0.499692313554E+03   -0.33528E-07   -0.29377E-07  2744   0.483E-03
   1 F= -.49969231E+03 E0= -.49969231E+03  d E =-.120302E-35
  in kB     -17.27088   -16.10567   -27.81798     1.20456    -1.49726    -0.17346
  largest force 5.3 meV/Å
point 11
DAV:  14    -0.499692313689E+03   -0.30850E-08   -0.28289E-08  2708   0.144E-03
   1 F= -.49969231E+03 E0= -.49969231E+03  d E =-.947176E-36
  in kB     -17.26502   -16.10022   -27.81277     1.20433    -1.49741    -0.17321
  largest force 5.7 meV/Å
```

The last point's cell, positions and forces are:

```
  volume of cell :      553.99
      direct lattice vectors                 reciprocal lattice vectors
     8.208655200 -0.007818200 -0.001096500     0.121870699  0.043382414  0.050503339
    -2.774153200  7.784366000  0.007591600     0.000129408  0.128457181  0.052858568
    -2.323636200 -3.565117000  8.669655500     0.000015300 -0.000106997  0.115304939

 POSITION                                       TOTAL-FORCE (eV/Angst)
 -----------------------------------------------------------------------------------
      2.48846      5.38626      4.66870        -0.000069     -0.000103     -0.000125
      3.28514      2.66199      4.37765         0.000311     -0.000219     -0.000052
     -0.48204     -3.05530      8.60461        -0.001246      0.001726     -0.000025
      1.04618      3.34479      0.22458        -0.000048      0.000623      0.000218
      0.99717     -0.25416      7.32508        -0.000292     -0.000665     -0.000137
      0.99158      2.68766      5.92699         0.000339      0.000327      0.000347
      3.51246      3.49913      1.48689         0.000765     -0.000707      0.000235
      0.83703      2.52391      3.05654        -0.000320      0.001669     -0.000139
     -1.95254      2.84596      4.63468         0.000126     -0.000379     -0.000568
     -1.06336     -0.03993      4.02554         0.000318     -0.000010      0.000356
      0.34446      2.09142      8.64641         0.000267      0.000022     -0.000656
      4.90163      0.84510      0.20072         0.000080      0.000382      0.000560
      4.66120     -2.73675      7.47468         0.000102     -0.000009     -0.000448
      4.55930      0.20955      5.92369        -0.000410      0.000087      0.000532
      7.14511      1.03313      1.33473         0.001129     -0.000286      0.000686
      4.35230      0.02420      2.92917        -0.000176     -0.000099     -0.000292
      1.67162      0.36037      4.57296        -0.000769     -0.000043      0.000222
     -0.41300      5.20650      4.33579        -0.000597      0.000581      0.000180
      3.98772     -0.59397      8.63051         0.000384      0.000825      0.000327
      5.52697      6.03070      0.46418         0.000136      0.000622     -0.000463
     -2.60830      2.29352      7.41393         0.001052      0.000644     -0.001302
     -2.67585      5.23004      5.90204         0.001095     -0.000287     -0.002344
     -0.08791      6.02260      1.56479        -0.000411      0.001629     -0.000699
     -2.88665      4.97328      3.10079        -0.000282      0.000458      0.000487
      6.32464      1.43077      0.08451        -0.000733      0.000741      0.000395
     -1.03319      6.57362      0.17823         0.000253     -0.005113      0.002409
      1.36974     -2.66493      7.38320         0.000844     -0.000216      0.000460
      3.02880      4.59314      3.04820        -0.000788      0.000305     -0.000092
      0.67236      5.07793      5.91726        -0.000067     -0.000212     -0.000241
      1.30447      1.38423      1.50682         0.000397     -0.000202      0.000510
     -1.69946     -2.64514      6.73680        -0.000845     -0.000087     -0.000214
     -2.31020      0.00755      7.28915         0.000043     -0.000042     -0.000069
      2.22719      2.61027      7.50540         0.000120      0.000362     -0.000171
     -1.51166      2.01648      2.96258        -0.000175      0.000194     -0.000265
      4.30692      2.50236      6.00493        -0.000286      0.000009     -0.000136
      2.17312      6.60929      1.55825        -0.000657      0.000157      0.000191
     -0.85798      2.47099      6.61755        -0.000594     -0.001132      0.000052
      3.92617      1.72056      2.16018         0.000729      0.000428      0.000359
      0.37174      4.32283      2.34490        -0.000601      0.000535     -0.000496
      2.09773     -0.61165      2.97275         0.000175     -0.000472     -0.000458
     -0.19584     -0.16861      5.72756         0.000162      0.000034      0.000012
      5.87745      3.95977      1.54057         0.000005     -0.000339     -0.000122
      2.81898     -0.00136      6.69290        -0.000124      0.000483      0.000251
     -0.51985     -0.87949      2.19788         0.000157     -0.000327     -0.000037
      2.62313      3.95718      0.08660        -0.000192      0.000264     -0.000195
      1.70141      2.06168      4.48246         0.000540     -0.000402     -0.000340
     -1.97846      4.54879      4.48222         0.000613     -0.000902      0.001209
      5.37855     -0.56404      4.40329        -0.000462     -0.000857      0.000090
 -----------------------------------------------------------------------------------
    total drift:                                0.006353     -0.007336     -0.017303
```

Strain 3 reversed is ε₃ = −1%.

```
point 1
DAV:  23    -0.499661635959E+03    0.18100E-05   -0.66824E-06  3792   0.256E-02
   1 F= -.49966164E+03 E0= -.49966164E+03  d E =-.101569E-16
  in kB       7.54455     4.80504    25.65792    -3.56862     1.91080     0.72229
  largest force 309.6 meV/Å
point 2
DAV:  14    -0.499678827484E+03    0.37827E-06   -0.58291E-06  3496   0.258E-02
   1 F= -.49967883E+03 E0= -.49967883E+03  d E =-.333195E-15
  in kB       1.94724     0.76228    12.81733    -1.37837     1.30728     0.23955
  largest force 61.6 meV/Å
point 3
DAV:  14    -0.499675857100E+03   -0.22528E-06   -0.73529E-06  4216   0.230E-02
   1 F= -.49967586E+03 E0= -.49967586E+03  d E =-.259393E-12
  in kB       2.09330     1.14666    12.71763    -0.70282     1.26329    -0.16288
  largest force 71.6 meV/Å
point 4
DAV:  13    -0.499681128844E+03    0.76307E-06   -0.78511E-06  4144   0.270E-02
   1 F= -.49968113E+03 E0= -.49968113E+03  d E =-.339474E-12
  in kB       2.83206     1.57551    14.16020    -1.04715     1.39308     0.03353
  largest force 24.7 meV/Å
point 5
DAV:  14    -0.499680923144E+03   -0.70730E-07   -0.13549E-06  2960   0.103E-02
   1 F= -.49968092E+03 E0= -.49968092E+03  d E =-.218705E-11
  in kB       2.65421     1.50174    14.00960    -1.13623     1.43607    -0.10580
  largest force 20.7 meV/Å
point 6
DAV:  14    -0.499681459027E+03   -0.60259E-07   -0.11569E-06  2960   0.930E-03
   1 F= -.49968146E+03 E0= -.49968146E+03  d E =-.561477E-11
  in kB       2.59367     1.39679    13.84357    -1.12383     1.41242    -0.02093
  largest force 5.9 meV/Å
point 7
DAV:  14    -0.499681326856E+03   -0.58782E-07   -0.91505E-07  2960   0.902E-03
   1 F= -.49968133E+03 E0= -.49968133E+03  d E =-.706660E-11
  in kB       2.38472     1.19948    13.62098    -1.14369     1.48906    -0.10157
  largest force 13.1 meV/Å
point 8
DAV:  14    -0.499681481104E+03   -0.31192E-07   -0.71248E-07  2938   0.746E-03
   1 F= -.49968148E+03 E0= -.49968148E+03  d E =-.798760E-11
  in kB       2.58766     1.36234    13.80849    -1.11940     1.45213    -0.06250
  largest force 4.3 meV/Å
point 9
DAV:  14    -0.499681495621E+03   -0.59241E-07   -0.73989E-07  2906   0.744E-03
   1 F= -.49968150E+03 E0= -.49968150E+03  d E =-.102562E-10
  in kB       2.50010     1.27653    13.69902    -1.10008     1.50635    -0.09110
  largest force 8.1 meV/Å
point 10
DAV:  14    -0.499681496190E+03   -0.45649E-07   -0.61689E-07  2774   0.696E-03
   1 F= -.49968150E+03 E0= -.49968150E+03  d E =-.115510E-10
  in kB       2.50532     1.29457    13.69828    -1.11530     1.47986    -0.07956
  largest force 7.1 meV/Å
point 11
DAV:  14    -0.499681484671E+03   -0.52103E-07   -0.65170E-07  2872   0.776E-03
   1 F= -.49968148E+03 E0= -.49968148E+03  d E =-.118403E-10
  in kB       2.54058     1.27264    13.71131    -1.10164     1.47686    -0.08580
  largest force 6.3 meV/Å
point 12
DAV:  14    -0.499681503863E+03   -0.30377E-07   -0.51905E-07  2912   0.697E-03
   1 F= -.49968150E+03 E0= -.49968150E+03  d E =-.106657E-10
  in kB       2.52823     1.29312    13.71695    -1.10841     1.50673    -0.09502
  largest force 6.0 meV/Å
point 13
DAV:  14    -0.499681504025E+03   -0.43801E-08   -0.42630E-08  2696   0.157E-03
   1 F= -.49968150E+03 E0= -.49968150E+03  d E =-.108213E-10
  in kB       2.52387     1.28922    13.71180    -1.10758     1.50672    -0.09610
  largest force 3.6 meV/Å
```

The last point's cell, positions and forces are:

```
  volume of cell :      543.02
      direct lattice vectors                 reciprocal lattice vectors
     8.208655200 -0.007818200 -0.001074700     0.121870699  0.043382414  0.051523609
    -2.774153200  7.784366000  0.007441200     0.000129407  0.128457182  0.053926419
    -2.323636200 -3.565117000  8.497979100     0.000015299 -0.000106996  0.117634332

 POSITION                                       TOTAL-FORCE (eV/Angst)
 -----------------------------------------------------------------------------------
      2.53252      5.36897      4.65205         0.000137      0.000318     -0.000358
      3.28644      2.65873      4.25229        -0.000017      0.000105      0.000576
     -0.50729     -3.04912      8.38161         0.002600     -0.000739     -0.000989
      1.04198      3.34899      0.24759        -0.000131     -0.000221      0.000375
      0.99441     -0.27229      7.18342        -0.001225     -0.000112     -0.000148
      0.99940      2.71091      5.80759         0.000279     -0.000026     -0.000107
      3.52437      3.50385      1.47452         0.000939      0.000178     -0.000825
      0.81541      2.51578      2.98184        -0.000428     -0.001087     -0.000232
     -1.95968      2.87084      4.57026        -0.001975     -0.000402      0.000542
     -1.06143     -0.00880      3.93300         0.000027      0.000773     -0.000885
      0.34305      2.09177      8.46355         0.000342      0.000035     -0.000117
      4.89594      0.83891      0.23706         0.000942     -0.000578      0.000141
      4.64135     -2.78185      7.32430         0.000275      0.000387      0.000422
      4.54761      0.22979      5.80412        -0.000971      0.000326      0.000592
      7.15700      1.02905      1.32774         0.000430      0.001377     -0.000129
      4.32791      0.01083      2.89265         0.000553     -0.000198      0.000481
      1.67096      0.36136      4.49932         0.000438     -0.000036      0.000788
     -0.40439      5.21733      4.20880         0.001143     -0.001653      0.000677
      3.99310     -0.61572      8.43698        -0.000997      0.000912      0.000099
      5.53155      6.00182      0.46140        -0.000770      0.001652     -0.000989
     -2.59510      2.27591      7.25547        -0.001350     -0.000821      0.000576
     -2.66394      5.27785      5.78176         0.001376     -0.000185      0.000437
     -0.06391      6.03391      1.51826         0.000533     -0.000753      0.000338
     -2.90028      4.98182      3.02552        -0.000422      0.001932      0.000041
      6.32008      1.41277      0.09002        -0.000080     -0.000407     -0.000880
     -1.04064      6.57847      0.15904         0.000582      0.000358      0.000803
      1.36958     -2.65063      7.25647        -0.001138      0.000452     -0.000436
      3.03641      4.59683      3.02049         0.000034     -0.000647      0.000500
      0.65854      5.07075      5.78692         0.000063      0.000017     -0.000419
      1.29354      1.37424      1.45513        -0.000522     -0.000640     -0.000259
     -1.70944     -2.66095      6.58864        -0.000300      0.000805     -0.000527
     -2.31924      0.01255      7.15298        -0.000325      0.000299      0.000800
      2.23767      2.60777      7.35186         0.000038     -0.000547      0.000040
     -1.51859      2.02425      2.92543        -0.000366     -0.000420     -0.000132
      4.31816      2.49867      5.86423        -0.000003     -0.000214     -0.000518
      2.16464      6.60009      1.54106         0.000290      0.000460     -0.000334
     -0.84252      2.48061      6.49351         0.000307     -0.000100     -0.000534
      3.92333      1.71769      2.13647        -0.000388     -0.000234      0.000246
      0.37069      4.31960      2.27637        -0.000108     -0.000088     -0.000035
      2.10746     -0.60485      2.90895         0.000117     -0.000245      0.000041
     -0.20172     -0.16254      5.61671         0.000158      0.000148      0.000842
      5.87515      3.95868      1.48842         0.000226     -0.000280     -0.000431
      2.80994     -0.00204      6.55447        -0.001401     -0.002935     -0.001415
     -0.51563     -0.87732      2.15295         0.001919      0.002970      0.000040
      2.61873      3.96056      0.09576        -0.000285      0.000092      0.001233
      1.70372      2.05888      4.38243        -0.000391     -0.000287     -0.000038
     -1.97068      4.56931      4.38750        -0.000639      0.000235     -0.000671
      5.39831     -0.58184      4.32847         0.000483      0.000024      0.000779
 -----------------------------------------------------------------------------------
    total drift:                               -0.009858     -0.004657     -0.006462
```

Strain 4 is ε₄ = 1.5%.

```
point 1
DAV:  17    -0.499697147540E+03   -0.15795E-05   -0.19620E-05  5592   0.428E-02
   1 F= -.49969715E+03 E0= -.49969715E+03  d E =-.248343E-14
  in kB      -6.97912    -8.20783    -9.89353     1.08670    -9.26789     4.48579
  largest force 340.8 meV/Å
point 2
DAV:  13    -0.499710264193E+03    0.13798E-05   -0.16614E-05  5824   0.300E-02
   1 F= -.49971026E+03 E0= -.49971026E+03  d E =-.538295E-14
  in kB      -7.92439    -9.45031    -9.14475     0.29866    -3.73364    -0.66716
  largest force 48.9 meV/Å
point 3
DAV:  12    -0.499710016324E+03    0.12800E-05   -0.18697E-05  5146   0.453E-02
   1 F= -.49971002E+03 E0= -.49971002E+03  d E =-.899513E-12
  in kB      -8.23046    -9.94954    -9.54170     0.22802    -3.49507    -1.31825
  largest force 50.1 meV/Å
point 4
DAV:  12    -0.499711491190E+03    0.91920E-06   -0.11441E-05  4896   0.356E-02
   1 F= -.49971149E+03 E0= -.49971149E+03  d E =-.340604E-11
  in kB      -8.10914    -9.96566    -9.50572     0.42905    -3.85877    -0.86648
  largest force 9.8 meV/Å
point 5
DAV:  14    -0.499711309054E+03   -0.42171E-07   -0.13176E-06  2960   0.968E-03
   1 F= -.49971131E+03 E0= -.49971131E+03  d E =-.602623E-25
  in kB      -8.10488   -10.01994    -9.65799     0.40524    -3.88827    -0.81258
  largest force 16.5 meV/Å
point 6
DAV:  14    -0.499711569075E+03   -0.51034E-07   -0.10783E-06  2960   0.922E-03
   1 F= -.49971157E+03 E0= -.49971157E+03  d E =-.150145E-25
  in kB      -8.16026   -10.01483    -9.60558     0.40747    -3.84349    -0.86030
  largest force 6.0 meV/Å
point 7
DAV:  14    -0.499711530993E+03   -0.52292E-07   -0.78061E-07  2920   0.807E-03
   1 F= -.49971153E+03 E0= -.49971153E+03  d E =-.980258E-26
  in kB      -8.21803   -10.04200    -9.70670     0.38502    -3.83479    -0.82111
  largest force 12.2 meV/Å
point 8
DAV:  14    -0.499711589111E+03   -0.33288E-07   -0.47994E-07  2800   0.634E-03
   1 F= -.49971159E+03 E0= -.49971159E+03  d E =-.405425E-26
  in kB      -8.19252   -10.06204    -9.69596     0.40837    -3.83476    -0.85887
  largest force 6.4 meV/Å
point 9
DAV:  14    -0.499711548718E+03   -0.39399E-07   -0.45426E-07  2896   0.605E-03
   1 F= -.49971155E+03 E0= -.49971155E+03  d E =-.510825E-26
  in kB      -8.18932   -10.05091    -9.63204     0.40797    -3.80497    -0.88330
  largest force 7.5 meV/Å
point 10
DAV:  14    -0.499711609510E+03   -0.38606E-07   -0.49357E-07  2794   0.634E-03
   1 F= -.49971161E+03 E0= -.49971161E+03  d E =-.343396E-26
  in kB      -8.19338   -10.06646    -9.69281     0.40832    -3.80312    -0.87854
  largest force 6.5 meV/Å
point 11
DAV:  14    -0.499711597593E+03   -0.32138E-07   -0.32480E-07  2696   0.539E-03
   1 F= -.49971160E+03 E0= -.49971160E+03  d E =-.199090E-26
  in kB      -8.19598   -10.08431    -9.69090     0.41425    -3.80243    -0.90417
  largest force 5.2 meV/Å
point 12
DAV:  14    -0.499711597730E+03   -0.37980E-08   -0.34710E-08  2702   0.156E-03
   1 F= -.49971160E+03 E0= -.49971160E+03  d E =-.180653E-26
  in kB      -8.20092   -10.08799    -9.69536     0.41430    -3.80221    -0.90428
  largest force 5.8 meV/Å
```

The last point's cell, positions and forces are:

```
  volume of cell :      548.47
      direct lattice vectors                 reciprocal lattice vectors
     8.208655200 -0.007826300 -0.001144200     0.121870699  0.043002270  0.050685856
    -2.774153200  7.784422400  0.065899100     0.000129407  0.128063981  0.052426674
    -2.323636200 -3.500738400  8.557078900     0.000015299 -0.000980486  0.116465342

 POSITION                                       TOTAL-FORCE (eV/Angst)
 -----------------------------------------------------------------------------------
      2.54304      5.40116      4.72888         0.000420      0.000039     -0.000007
      3.28632      2.68685      4.32311         0.000291     -0.000025      0.000194
     -0.51700     -2.98165      8.44800        -0.001822      0.000814     -0.001483
      1.04451      3.34947      0.26842        -0.000821      0.002231     -0.000046
      0.99543     -0.20035      7.26560         0.000168     -0.000939      0.000240
      0.99766      2.73239      5.87359         0.000500     -0.000408      0.000245
      3.51735      3.51977      1.52146        -0.000800     -0.000502      0.000323
      0.82661      2.53642      3.02338        -0.000047      0.001051      0.000424
     -1.95330      2.90046      4.62139         0.001073      0.000189     -0.000546
     -1.06677      0.01873      3.99397         0.000526      0.000273      0.001091
      0.33473      2.16303      8.56702         0.002359     -0.000811      0.000376
      4.88572      0.84221      0.23535        -0.000986     -0.000321     -0.000014
      4.64112     -2.70091      7.39416        -0.000683     -0.000856     -0.000471
      4.55639      0.25841      5.86354        -0.000504      0.000685      0.000344
      7.13741      1.02567      1.35522        -0.000290     -0.000119     -0.000676
      4.33707      0.02193      2.91044         0.000574     -0.000234      0.000101
      1.67537      0.38561      4.53827        -0.000252      0.000488      0.000026
     -0.38913      5.24236      4.30445        -0.001300      0.001393     -0.000699
      3.98442     -0.54441      8.53521        -0.001123     -0.001548     -0.000108
      5.52803      6.01177      0.49526         0.002359     -0.001169      0.001100
     -2.60664      2.34358      7.35018         0.000861      0.001010     -0.000226
     -2.65469      5.30298      5.86735        -0.000526      0.000546     -0.001008
     -0.07854      6.05156      1.58527         0.000796      0.000757     -0.000362
     -2.87706      5.01912      3.08608         0.000546     -0.001748     -0.000441
      6.31188      1.41706      0.10702        -0.000243      0.000600      0.000009
     -1.04235      6.57940      0.20664         0.001695      0.002385      0.000213
      1.37149     -2.60043      7.29621         0.000134      0.000017      0.000213
      3.04432      4.62018      3.08620        -0.000066      0.000247     -0.000108
      0.66920      5.11402      5.89681         0.000045     -0.000273      0.000213
      1.28991      1.38844      1.47445         0.000366      0.000370      0.000081
     -1.70300     -2.59385      6.64210         0.000196     -0.000335     -0.000188
     -2.31466      0.06435      7.22547         0.000208      0.000206      0.000340
      2.23172      2.66196      7.43551         0.000241      0.000145     -0.000333
     -1.51493      2.04120      2.96745         0.000308      0.000478      0.000152
      4.31181      2.54527      5.94604        -0.000010      0.000635      0.000066
      2.16568      6.60726      1.60110        -0.000363     -0.000234     -0.000181
     -0.85109      2.52334      6.56935        -0.000327     -0.000551     -0.000034
      3.92312      1.73180      2.16799         0.000081     -0.000186     -0.000402
      0.37342      4.34181      2.33870         0.000522      0.000571     -0.000240
      2.10385     -0.58037      2.93290        -0.001091     -0.000246     -0.000261
     -0.19900     -0.12349      5.68383         0.000070     -0.000181     -0.000088
      5.87524      3.97294      1.53925         0.000228      0.000613      0.000050
      2.81481      0.05091      6.62625         0.000063     -0.000760     -0.000102
     -0.52703     -0.86181      2.16469        -0.003651     -0.003979      0.002099
      2.62116      3.96530      0.12715        -0.000418     -0.000413     -0.001059
      1.70229      2.08550      4.43978         0.000204      0.000144     -0.000453
     -1.96141      4.60214      4.46302        -0.000142      0.000053      0.000759
      5.38998     -0.54647      4.37086         0.000628     -0.000099      0.000877
 -----------------------------------------------------------------------------------
    total drift:                                0.010670      0.002035      0.029637
```

Strain 4 reversed is ε₄ = −1.5%.

```
point 1
DAV:  17    -0.499699126129E+03   -0.28455E-06   -0.81792E-06  4512   0.325E-02
   1 F= -.49969913E+03 E0= -.49969913E+03  d E =-.264441E-11
  in kB      -8.09947    -6.66728    -4.64504    -1.20624     9.33511    -4.62022
  largest force 346.1 meV/Å
point 2
DAV:  13    -0.499711874614E+03   -0.11051E-05   -0.22578E-05  5530   0.250E-02
   1 F= -.49971187E+03 E0= -.49971187E+03  d E =-.147623E-37
  in kB      -6.66567    -5.49319    -5.05859    -0.23209     3.81646     0.26812
  largest force 40.8 meV/Å
point 3
DAV:  12    -0.499710850003E+03    0.62313E-06   -0.19540E-05  5660   0.443E-02
   1 F= -.49971085E+03 E0= -.49971085E+03  d E =-.104648E-36
  in kB      -7.56885    -5.92534    -6.12012    -0.16578     3.53975     1.03840
  largest force 58.0 meV/Å
point 4
DAV:  11    -0.499712670210E+03   -0.57591E-06   -0.14685E-05  5296   0.437E-02
   1 F= -.49971267E+03 E0= -.49971267E+03  d E =-.110278E-37
  in kB      -7.22656    -5.68617    -5.71435    -0.25768     3.98893     0.49081
  largest force 20.1 meV/Å
point 5
DAV:  14    -0.499712359245E+03   -0.75226E-07   -0.14754E-06  2960   0.104E-02
   1 F= -.49971236E+03 E0= -.49971236E+03  d E =-.143205E-37
  in kB      -6.87840    -5.25214    -5.20157    -0.30977     3.92774     0.50593
  largest force 32.9 meV/Å
point 6
DAV:  14    -0.499712769396E+03   -0.39923E-07   -0.12662E-06  2960   0.948E-03
   1 F= -.49971277E+03 E0= -.49971277E+03  d E =-.302652E-38
  in kB      -6.91355    -5.38525    -5.33145    -0.25628     3.92508     0.49577
  largest force 7.1 meV/Å
point 7
DAV:  14    -0.499712456431E+03   -0.12363E-06   -0.15318E-06  2954   0.104E-02
   1 F= -.49971246E+03 E0= -.49971246E+03  d E =-.251186E-38
  in kB      -6.89035    -5.41862    -5.18657    -0.27063     3.78876     0.47550
  largest force 37.8 meV/Å
point 8
DAV:  14    -0.499712789213E+03   -0.91553E-07   -0.13857E-06  2954   0.102E-02
   1 F= -.49971279E+03 E0= -.49971279E+03  d E =-.213204E-38
  in kB      -6.89402    -5.36898    -5.28903    -0.26581     3.89872     0.50139
  largest force 4.6 meV/Å
point 9
DAV:  14    -0.499712754708E+03   -0.73662E-07   -0.86972E-07  2872   0.823E-03
   1 F= -.49971275E+03 E0= -.49971275E+03  d E =-.210741E-38
  in kB      -6.86749    -5.35113    -5.26815    -0.28017     3.81476     0.53175
  largest force 7.5 meV/Å
point 10
DAV:  14    -0.499712790824E+03   -0.32604E-07   -0.37684E-07  2744   0.494E-03
   1 F= -.49971279E+03 E0= -.49971279E+03  d E =-.141291E-38
  in kB      -6.88549    -5.37224    -5.29186    -0.27399     3.85728     0.51445
  largest force 3.6 meV/Å
point 11
DAV:  14    -0.499712790928E+03   -0.22119E-08   -0.23112E-08  2690   0.122E-03
   1 F= -.49971279E+03 E0= -.49971279E+03  d E =-.116164E-38
  in kB      -6.89723    -5.38457    -5.30463    -0.27352     3.85764     0.51408
  largest force 2.8 meV/Å
```

The last point's cell, positions and forces are:

```
  volume of cell :      548.47
      direct lattice vectors                 reciprocal lattice vectors
     8.208655200 -0.007810100 -0.001027000     0.121870699  0.043767439  0.051336628
    -2.774153200  7.784309600 -0.050866300     0.000129408  0.128864834  0.054353640
    -2.323636200 -3.629495600  8.610555700     0.000015300  0.000766481  0.116463737

 POSITION                                       TOTAL-FORCE (eV/Angst)
 -----------------------------------------------------------------------------------
      2.47796      5.35308      4.59170        -0.000626     -0.000185     -0.000349
      3.28580      2.63281      4.30516        -0.001140      0.000649     -0.000172
     -0.46579     -3.12548      8.54029         0.000387      0.000123     -0.000216
      1.04434      3.34182      0.20429         0.000418      0.000288     -0.000082
      0.99416     -0.32497      7.24003         0.000077     -0.000069     -0.000036
      0.99355      2.66604      5.86105        -0.000492     -0.000176      0.000157
      3.52192      3.48385      1.43784        -0.000421     -0.000485      0.000293
      0.82533      2.50275      3.01498        -0.000333     -0.000268     -0.000120
     -1.96133      2.81525      4.58515        -0.000282      0.000303      0.000218
     -1.05977     -0.06353      3.96412         0.000219     -0.000278     -0.000472
      0.34968      2.01983      8.54132         0.000280      0.000415     -0.000388
      4.91500      0.84334      0.20345        -0.000528     -0.000234      0.000022
      4.66322     -2.81165      7.40318        -0.000075     -0.000432     -0.000260
      4.54924      0.17875      5.86444         0.000182      0.000127     -0.000179
      7.16851      1.03985      1.30637        -0.000470     -0.000514      0.000232
      4.34173      0.01245      2.91149         0.000806     -0.000061      0.000105
      1.66688      0.33598      4.53398         0.001270     -0.000124      0.000997
     -0.42830      5.17933      4.24129         0.000101     -0.000122      0.000212
      3.99671     -0.66125      8.53404        -0.000393     -0.001000     -0.000058
      5.52909      6.02096      0.42738         0.000225      0.000024     -0.000818
     -2.59713      2.22355      7.31849        -0.001195     -0.000072      0.000055
     -2.68394      5.20311      5.81959         0.000261     -0.001001     -0.000001
     -0.07502      6.00198      1.49815         0.000142     -0.000158      0.000413
     -2.91111      4.93781      3.04351        -0.000230      0.000317     -0.000496
      6.33510      1.43016      0.06747        -0.000262     -0.000232      0.000071
     -1.03111      6.57018      0.13015         0.002238      0.001315      0.001069
      1.36879     -2.71424      7.34638         0.000197      0.000202      0.000150
      3.02205      4.57010      2.98135         0.000086     -0.000412      0.000434
      0.66133      5.03624      5.80824        -0.000235     -0.000003     -0.000093
      1.30840      1.36839      1.48726        -0.000280     -0.000211      0.000195
     -1.70681     -2.70817      6.67873        -0.000157      0.000845     -0.000150
     -2.31579     -0.04548      7.21779         0.000143      0.000425      0.000097
      2.23228      2.55540      7.42002        -0.000490     -0.000002      0.000035
     -1.51503      1.99827      2.92259        -0.000417     -0.000024     -0.000139
      4.31260      2.45465      5.92302         0.000069     -0.000113      0.000309
      2.17181      6.60472      1.49603         0.000071      0.000174     -0.000008
     -0.84950      2.42611      6.54152        -0.000125     -0.000184     -0.000117
      3.92758      1.70855      2.13321        -0.000668     -0.000243     -0.000159
      0.36748      4.29859      2.28245        -0.000310      0.000333     -0.000245
      2.10145     -0.63787      2.94962         0.000671      0.000087     -0.000125
     -0.19960     -0.20537      5.65830        -0.000339     -0.000200      0.000002
      5.87646      3.94574      1.49412        -0.000271      0.000562     -0.000119
      2.81221     -0.05810      6.61800        -0.000151      0.000444     -0.000312
     -0.50710     -0.89359      2.18459         0.001453      0.000467      0.000054
      2.62051      3.95184      0.05421        -0.000296     -0.000349      0.000185
      1.70290      2.03511      4.42482         0.000223      0.000049     -0.000137
     -1.98826      4.51516      4.40903        -0.000449     -0.000230     -0.000184
      5.38602     -0.60021      4.36066         0.001114      0.000233      0.000130
 -----------------------------------------------------------------------------------
    total drift:                               -0.013109     -0.007056     -0.013466
```

Strain 5 is ε₅ = 1.5%.

```
point 1
DAV:  20    -0.499690607245E+03   -0.74011E-07   -0.91477E-06  4776   0.195E-02
   1 F= -.49969061E+03 E0= -.49969061E+03  d E =-.987421E-14
  in kB      -8.41097    -6.21661    -8.10202     0.21473     4.47559   -12.36390
  largest force 449.8 meV/Å
point 2
DAV:  14    -0.499711089020E+03    0.10769E-06   -0.28165E-06  3248   0.159E-02
   1 F= -.49971109E+03 E0= -.49971109E+03  d E =-.871129E-11
  in kB      -8.28583    -6.86603    -7.67270    -0.55566    -0.38797    -4.08651
  largest force 47.8 meV/Å
point 3
DAV:  13    -0.499709058832E+03   -0.60568E-06   -0.11169E-05  4488   0.241E-02
   1 F= -.49970906E+03 E0= -.49970906E+03  d E =-.124330E-28
  in kB      -8.55020    -6.85112    -7.39657    -0.63780    -0.90947    -3.53393
  largest force 74.4 meV/Å
point 4
DAV:  12    -0.499711851882E+03    0.84794E-06   -0.97621E-06  4536   0.372E-02
   1 F= -.49971185E+03 E0= -.49971185E+03  d E =-.901076E-29
  in kB      -8.69850    -6.93775    -7.83854    -0.54594    -0.50258    -4.14176
  largest force 12.2 meV/Å
point 5
DAV:  14    -0.499711697241E+03    0.34197E-09   -0.11301E-06  2960   0.903E-03
   1 F= -.49971170E+03 E0= -.49971170E+03  d E =-.149670E-28
  in kB      -8.55278    -6.65957    -7.55989    -0.61691    -0.54513    -4.08969
  largest force 23.4 meV/Å
point 6
DAV:  14    -0.499712012287E+03   -0.52169E-07   -0.97507E-07  2960   0.864E-03
   1 F= -.49971201E+03 E0= -.49971201E+03  d E =-.362182E-29
  in kB      -8.50966    -6.74212    -7.64940    -0.58497    -0.52110    -4.07086
  largest force 7.1 meV/Å
point 7
DAV:  14    -0.499711770001E+03   -0.86133E-07   -0.11665E-06  2954   0.911E-03
   1 F= -.49971177E+03 E0= -.49971177E+03  d E =-.478448E-29
  in kB      -8.48251    -6.71799    -7.57548    -0.64488    -0.60189    -3.97690
  largest force 17.5 meV/Å
point 8
DAV:  14    -0.499712032094E+03   -0.99652E-07   -0.13727E-06  2922   0.104E-02
   1 F= -.49971203E+03 E0= -.49971203E+03  d E =-.134016E-29
  in kB      -8.51139    -6.72344    -7.62587    -0.59443    -0.54642    -4.04565
  largest force 6.0 meV/Å
point 9
DAV:  14    -0.499711973048E+03   -0.62944E-07   -0.67513E-07  2864   0.716E-03
   1 F= -.49971197E+03 E0= -.49971197E+03  d E =-.104902E-29
  in kB      -8.50166    -6.68581    -7.57354    -0.61467    -0.59950    -3.98459
  largest force 11.9 meV/Å
point 10
DAV:  14    -0.499712024552E+03   -0.42135E-07   -0.41110E-07  2702   0.544E-03
   1 F= -.49971202E+03 E0= -.49971202E+03  d E =-.557235E-30
  in kB      -8.51326    -6.74630    -7.62913    -0.60061    -0.57416    -4.02120
  largest force 3.9 meV/Å
point 11
DAV:  14    -0.499712024696E+03   -0.20154E-08   -0.23841E-08  2690   0.137E-03
   1 F= -.49971202E+03 E0= -.49971202E+03  d E =-.364879E-30
  in kB      -8.51052    -6.74394    -7.62540    -0.60049    -0.57322    -4.02135
  largest force 2.1 meV/Å
```

The last point's cell, positions and forces are:

```
  volume of cell :      548.47
      direct lattice vectors                 reciprocal lattice vectors
     8.208647100 -0.007818200  0.060479300     0.121494970  0.043382413  0.050097160
    -2.774096800  7.784366000 -0.013289700    -0.000271011  0.128457181  0.053389187
    -2.259257600 -3.565117000  8.566390000    -0.000858183 -0.000106997  0.116464425

 POSITION                                       TOTAL-FORCE (eV/Angst)
 -----------------------------------------------------------------------------------
      2.52580      5.37975      4.65955        -0.000509      0.000254      0.000189
      3.32776      2.65527      4.33828        -0.000552      0.000029      0.000218
     -0.41389     -3.05050      8.50436        -0.000101      0.000457     -0.000583
      1.03391      3.35589      0.25369         0.000733     -0.000115     -0.000429
      1.04046     -0.26878      7.24931         0.000266      0.000743      0.000326
      1.04370      2.70382      5.88804        -0.000009      0.000099     -0.000381
      3.52270      3.49780      1.49178        -0.000083     -0.000678      0.000370
      0.85938      2.52148      3.04087        -0.000729     -0.000225     -0.000013
     -1.91830      2.84386      4.59324        -0.000493      0.000654     -0.000081
     -1.02219     -0.03607      3.95695         0.000330      0.000131     -0.000034
      0.41005      2.09001      8.55596         0.000082      0.000135     -0.000172
      4.90005      0.85071      0.25472        -0.000875      0.000323      0.000036
      4.71154     -2.74921      7.41745        -0.000745     -0.000498      0.000086
      4.60630      0.22495      5.90502         0.000560      0.000084     -0.000407
      7.15616      1.04477      1.36693        -0.000641     -0.000215      0.000472
      4.36627      0.02014      2.95013         0.000392     -0.000443      0.000295
      1.70492      0.36135      4.55529         0.000786     -0.000253      0.000325
     -0.37694      5.19927      4.26503        -0.000100     -0.000346      0.000202
      4.05154     -0.59393      8.55414         0.000012     -0.000775      0.000081
      5.52537      6.02742      0.51485         0.000186     -0.000558     -0.000852
     -2.55468      2.28246      7.31115         0.000061      0.000026      0.000235
     -2.62507      5.24493      5.83482        -0.001218     -0.000928      0.001140
     -0.06888      6.02875      1.53642         0.000443     -0.000550     -0.000042
     -2.87035      4.95861      3.05803        -0.000482      0.000542     -0.000596
      6.32325      1.43232      0.12634        -0.000017      0.000174      0.000105
     -1.03495      6.57881      0.16900         0.000680      0.001795     -0.000949
      1.42453     -2.65303      7.33851         0.000374      0.000158      0.000294
      3.05223      4.59605      3.03978         0.000125     -0.000141      0.000304
      0.70663      5.06929      5.84814         0.000137      0.000159      0.000064
      1.31516      1.37812      1.50726        -0.000403     -0.000240      0.000332
     -1.65375     -2.64458      6.64551         0.000970     -0.000140      0.000369
     -2.26089      0.01340      7.21093         0.000215     -0.000320     -0.000195
      2.28829      2.61886      7.45648         0.000361     -0.000327     -0.000076
     -1.48983      2.01974      2.92571        -0.000293     -0.000171     -0.000087
      4.35563      2.49740      5.96532         0.000219     -0.000371     -0.000284
      2.18236      6.60906      1.56511         0.000062     -0.000254      0.000260
     -0.80079      2.47620      6.55322        -0.000141      0.000233     -0.000156
      3.93883      1.71971      2.17844        -0.000447     -0.000547     -0.000055
      0.39175      4.32189      2.31433         0.000066     -0.000189      0.000057
      2.12287     -0.61082      2.95992        -0.000039      0.000491     -0.000275
     -0.16232     -0.17587      5.66103        -0.000150      0.000470     -0.000276
      5.88594      3.95518      1.56351        -0.000008      0.000010     -0.000648
      2.86096     -0.00628      6.63831         0.000458      0.001253      0.000618
     -0.49296     -0.87748      2.17456         0.000743      0.000323      0.000288
      2.61512      3.95717      0.10799        -0.000318     -0.000270      0.000263
      1.74198      2.06125      4.45083        -0.000069      0.000289     -0.000251
     -1.94228      4.54440      4.42358         0.000096     -0.000056      0.000053
      5.42153     -0.57133      4.39956         0.000063     -0.000223     -0.000139
 -----------------------------------------------------------------------------------
    total drift:                               -0.007998     -0.008475     -0.008359
```

Strain 5 reversed is ε₅ = −1.5%.

```
point 1
DAV:  17    -0.499690007217E+03    0.62180E-06   -0.16114E-05  5856   0.503E-02
   1 F= -.49969001E+03 E0= -.49969001E+03  d E =-.339945E-31
  in kB      -6.34918    -8.96825    -6.23786    -0.29285    -4.62685    12.60717
  largest force 454.8 meV/Å
point 2
DAV:  14    -0.499711983514E+03    0.23354E-06   -0.48676E-06  3592   0.195E-02
   1 F= -.49971198E+03 E0= -.49971198E+03  d E =-.300420E-11
  in kB      -6.44417    -8.39072    -6.79126     0.56860     0.54175     3.99533
  largest force 61.1 meV/Å
point 3
DAV:  12    -0.499712171945E+03    0.66454E-06   -0.97588E-06  4510   0.341E-02
   1 F= -.49971217E+03 E0= -.49971217E+03  d E =-.574031E-11
  in kB      -6.20947    -8.60341    -7.17318     0.75891     0.97760     3.36839
  largest force 35.6 meV/Å
point 4
DAV:  11    -0.499713061288E+03   -0.36880E-06   -0.14761E-05  5050   0.388E-02
   1 F= -.49971306E+03 E0= -.49971306E+03  d E =-.864246E-32
  in kB      -6.29625    -8.75226    -7.24543     0.77185     0.87072     3.56776
  largest force 36.5 meV/Å
point 5
DAV:  14    -0.499712873880E+03   -0.56862E-07   -0.14439E-06  2954   0.107E-02
   1 F= -.49971287E+03 E0= -.49971287E+03  d E =-.675252E-33
  in kB      -6.44461    -8.76529    -7.29644     0.79840     0.78193     3.68790
  largest force 52.3 meV/Å
point 6
DAV:  14    -0.499713239488E+03   -0.66888E-07   -0.11510E-06  2954   0.939E-03
   1 F= -.49971324E+03 E0= -.49971324E+03  d E =-.402471E-33
  in kB      -6.43183    -8.74282    -7.32952     0.75153     0.82531     3.63642
  largest force 11.8 meV/Å
point 7
DAV:  14    -0.499713270149E+03   -0.55777E-07   -0.65636E-07  2960   0.708E-03
   1 F= -.49971327E+03 E0= -.49971327E+03  d E =-.755136E-34
  in kB      -6.48475    -8.75179    -7.33557     0.76660     0.82838     3.63079
  largest force 30.2 meV/Å
point 8
DAV:  14    -0.499713334680E+03   -0.26848E-07   -0.29125E-07  2730   0.457E-03
   1 F= -.49971333E+03 E0= -.49971333E+03  d E =-.791686E-35
  in kB      -6.46589    -8.79682    -7.37227     0.76952     0.86240     3.58767
  largest force 8.8 meV/Å
point 9
DAV:  14    -0.499713353776E+03   -0.45497E-07   -0.54056E-07  2848   0.675E-03
   1 F= -.49971335E+03 E0= -.49971335E+03  d E =-.118548E-34
  in kB      -6.48695    -8.86914    -7.41576     0.77952     0.94731     3.51224
  largest force 6.2 meV/Å
point 10
DAV:  14    -0.499713384131E+03   -0.18925E-07   -0.26323E-07  2704   0.482E-03
   1 F= -.49971338E+03 E0= -.49971338E+03  d E =-.186655E-35
  in kB      -6.48844    -8.85421    -7.40694     0.77773     0.90817     3.52979
  largest force 4.9 meV/Å
point 11
DAV:  14    -0.499713384232E+03   -0.12369E-08   -0.20637E-08  2702   0.131E-03
   1 F= -.49971338E+03 E0= -.49971338E+03  d E =-.105645E-35
  in kB      -6.48635    -8.85296    -7.40468     0.77731     0.90823     3.53032
  largest force 5.1 meV/Å
```

The last point's cell, positions and forces are:

```
  volume of cell :      548.47
      direct lattice vectors                 reciprocal lattice vectors
     8.208663300 -0.007818200 -0.062650500     0.122260139  0.043382415  0.051925323
    -2.774209600  7.784366000  0.028322500     0.000529841  0.128457182  0.053391128
    -2.388014800 -3.565117000  8.601244600     0.000888784 -0.000106996  0.116464654

 POSITION                                       TOTAL-FORCE (eV/Angst)
 -----------------------------------------------------------------------------------
      2.50385      5.37367      4.67067         0.002073     -0.000863      0.000757
      3.24389      2.66322      4.28708         0.000500     -0.001310      0.000169
     -0.57654     -3.05238      8.47682        -0.002538     -0.003525      0.000476
      1.05437      3.34008      0.22262        -0.000029      0.000206     -0.000131
      0.95049     -0.25869      7.26128        -0.000064      0.000382      0.000512
      0.94770      2.69461      5.84376         0.000149     -0.000096      0.000254
      3.51407      3.50623      1.47255        -0.000140      0.000487     -0.000479
      0.79284      2.51709      2.99491         0.001251      0.000969      0.000063
     -1.99637      2.87599      4.60931         0.000303      0.000693     -0.000079
     -1.10539     -0.00528      4.00728        -0.000099      0.000912      0.000524
      0.27846      2.09370      8.55450        -0.000303      0.000096      0.000355
      4.89505      0.83199      0.18619        -0.000537      0.000418     -0.000132
      4.58815     -2.76991      7.38284        -0.000459     -0.000861      0.000259
      4.49893      0.21304      5.82474        -0.000554     -0.000128      0.000928
      7.14426      1.01260      1.29745        -0.001160     -0.000927     -0.000275
      4.31381      0.01300      2.87352         0.000245     -0.000225      0.000678
      1.63738      0.35896      4.51579        -0.001585      0.000229      0.000294
     -0.43606      5.22357      4.27619         0.000953     -0.000399     -0.001077
      3.92856     -0.61750      8.51795         0.000622     -0.000973     -0.000219
      5.53539      6.00379      0.40439        -0.001637     -0.003622      0.000699
     -2.64733      2.28746      7.35479        -0.000599     -0.000043     -0.000285
     -2.71123      5.26580      5.84707         0.000514      0.004982     -0.000830
     -0.08343      6.02890      1.54381         0.002630     -0.000208      0.002011
     -2.91375      5.00409      3.06705         0.000697     -0.000155     -0.000323
      6.31944      1.40906      0.05049         0.000267     -0.000165      0.000017
     -1.03766      6.57416      0.16442        -0.000460      0.001237     -0.001346
      1.31417     -2.66133      7.30225        -0.000977      0.000443     -0.000927
      3.01311      4.59396      3.03374        -0.001002     -0.000060     -0.000024
      0.62275      5.07975      5.85698        -0.000598     -0.000322      0.000167
      1.28271      1.37874      1.45234         0.000637      0.000048      0.000095
     -1.75803     -2.66343      6.67181         0.001117      0.000851     -0.000441
     -2.37106      0.00701      7.23608        -0.000672      0.000155      0.000092
      2.17748      2.60061      7.39670         0.000178     -0.000339     -0.000016
     -1.54163      2.01824      2.96392        -0.000192     -0.000580      0.000095
      4.26999      2.50307      5.90044         0.000319      0.000988      0.000055
      2.15532      6.59996      1.53520        -0.000871      0.000331     -0.000285
     -0.89891      2.47299      6.55457        -0.000365      0.001554      0.000368
      3.91186      1.71980      2.12388         0.000191      0.000573      0.000389
      0.35107      4.32068      2.30430        -0.000333     -0.000571      0.000742
      2.08235     -0.60625      2.92016         0.001375      0.001048      0.000509
     -0.23636     -0.15215      5.68711        -0.000291      0.000109     -0.000074
      5.86668      3.96347      1.46862         0.000140     -0.001002     -0.000162
      2.76646     -0.00132      6.60776        -0.000632     -0.001318     -0.000394
     -0.54342     -0.87920      2.17519         0.000913      0.001515     -0.000375
      2.62760      3.96133      0.07653        -0.000029      0.000518      0.001446
      1.66259      2.05773      4.41124        -0.000264     -0.000282     -0.000740
     -2.00451      4.57698      4.44468         0.000843     -0.000081     -0.003219
      5.35497     -0.57564      4.33489         0.000473     -0.000689     -0.000123
 -----------------------------------------------------------------------------------
    total drift:                               -0.006695      0.001041      0.046573
```

Strain 6 is ε₆ = 1.5%.

```
point 1
DAV:  19    -0.499704233662E+03    0.19650E-05   -0.86793E-06  4636   0.316E-02
   1 F= -.49970423E+03 E0= -.49970423E+03  d E =-.806230E-16
  in kB     -11.07976    -5.58013    -2.82168    -7.22014     1.06699     0.22549
  largest force 314.1 meV/Å
point 2
DAV:  12    -0.499715412299E+03    0.23712E-06   -0.19887E-05  5280   0.443E-02
   1 F= -.49971541E+03 E0= -.49971541E+03  d E =-.124329E-10
  in kB      -7.08944    -5.10647    -5.44815    -2.69607     0.26529    -0.60078
  largest force 54.5 meV/Å
point 3
DAV:  11    -0.499714984372E+03    0.23027E-05   -0.23782E-05  6032   0.449E-02
   1 F= -.49971498E+03 E0= -.49971498E+03  d E =-.368022E-34
  in kB      -6.57142    -4.73806    -5.83418    -2.58481     0.10698    -0.70147
  largest force 47.1 meV/Å
point 4
DAV:  11    -0.499715844180E+03    0.14626E-05   -0.21769E-05  6360   0.360E-02
   1 F= -.49971584E+03 E0= -.49971584E+03  d E =-.440957E-36
  in kB      -6.76195    -4.99654    -5.76836    -2.75532     0.28025    -0.69889
  largest force 9.3 meV/Å
point 5
DAV:  14    -0.499715843402E+03   -0.46406E-07   -0.53100E-07  2792   0.715E-03
   1 F= -.49971584E+03 E0= -.49971584E+03  d E =-.176501E-37
  in kB      -6.86544    -5.04204    -5.77458    -2.74985     0.30298    -0.72990
  largest force 8.8 meV/Å
point 6
DAV:  14    -0.499715869469E+03   -0.28718E-07   -0.39448E-07  2756   0.594E-03
   1 F= -.49971587E+03 E0= -.49971587E+03  d E =-.950245E-39
  in kB      -6.90621    -5.06729    -5.80699    -2.74186     0.29057    -0.70153
  largest force 5.0 meV/Å
point 7
DAV:  14    -0.499715872856E+03   -0.18241E-07   -0.29582E-07  2720   0.489E-03
   1 F= -.49971587E+03 E0= -.49971587E+03  d E =-.712531E-40
  in kB      -6.89666    -5.08992    -5.82823    -2.74337     0.29237    -0.72717
  largest force 4.3 meV/Å
point 8
DAV:  14    -0.499715877676E+03   -0.18350E-07   -0.20974E-07  2714   0.403E-03
   1 F= -.49971588E+03 E0= -.49971588E+03  d E =-.488490E-40
  in kB      -6.90773    -5.08066    -5.83309    -2.74183     0.29787    -0.71602
  largest force 2.9 meV/Å
point 9
DAV:  14    -0.499715877751E+03   -0.17244E-08   -0.21499E-08  2702   0.127E-03
   1 F= -.49971588E+03 E0= -.49971588E+03  d E =-.286085E-40
  in kB      -6.90423    -5.07725    -5.82993    -2.74163     0.29762    -0.71690
  largest force 1.5 meV/Å
```

The last point's cell, positions and forces are:

```
  volume of cell :      548.47
      direct lattice vectors                 reciprocal lattice vectors
     8.208596600  0.053746700 -0.001085600     0.121552168  0.042470773  0.051008373
    -2.715770500  7.763559900  0.007516400    -0.000834068  0.128463436  0.053387154
    -2.350374600 -3.582544300  8.583817300     0.000016103 -0.000107117  0.116457988

 POSITION                                       TOTAL-FORCE (eV/Angst)
 -----------------------------------------------------------------------------------
      2.55631      5.39665      4.66551         0.000162     -0.000263      0.000363
      3.29907      2.67511      4.31314         0.000130     -0.000438     -0.000139
     -0.52229     -3.05857      8.48741         0.000641      0.000160      0.000333
      1.07672      3.36191      0.23749        -0.000171     -0.000140     -0.000021
      0.99731     -0.26075      7.25267        -0.000209      0.000330     -0.000096
      1.01253      2.71169      5.86829         0.000093      0.000045      0.000093
      3.54975      3.52824      1.48079         0.000149     -0.000384      0.000089
      0.84050      2.52557      3.01833        -0.000465     -0.000060      0.000281
     -1.93334      2.84716      4.60179        -0.001211      0.000295     -0.000112
     -1.06911     -0.03459      3.98648        -0.000070      0.000425      0.000214
      0.35705      2.09455      8.55204         0.000576      0.000155      0.000188
      4.91025      0.88759      0.21867        -0.000193      0.000524     -0.000054
      4.63306     -2.72837      7.39689        -0.000402     -0.000341      0.000190
      4.55093      0.25736      5.86915        -0.000078     -0.000233      0.000042
      7.16181      1.07661      1.33115        -0.000317     -0.000372      0.000327
      4.33363      0.04786      2.91331         0.000200     -0.000216      0.000167
      1.67509      0.37243      4.53777        -0.000238     -0.000107     -0.000040
     -0.37593      5.20211      4.27316         0.000387     -0.000234      0.000200
      3.98061     -0.57593      8.53536         0.000454     -0.000107      0.000062
      5.58350      6.05961      0.45489         0.000436     -0.000862      0.000112
     -2.58007      2.25904      7.32830         0.000681      0.000484     -0.000242
     -2.63281      5.23968      5.84540         0.000056      0.000642     -0.000194
     -0.02299      6.02753      1.53997         0.000628     -0.000150     -0.000016
     -2.86060      4.96637      3.06318         0.000165      0.000981     -0.000284
      6.33318      1.46823      0.08661         0.000006      0.000080      0.000057
     -0.98490      6.56663      0.16434        -0.000058      0.000344     -0.001438
      1.34974     -2.65161      7.32221         0.000186     -0.000140      0.000095
      3.06122      4.60930      3.03750        -0.000162      0.000112      0.000005
      0.70438      5.08604      5.85019        -0.000017      0.000196     -0.000132
      1.31286      1.39445      1.47640         0.000176      0.000236     -0.000233
     -1.72410     -2.65819      6.66354         0.000253      0.000139     -0.000198
     -2.31541     -0.01138      7.22503        -0.000026      0.000199     -0.000034
      2.25055      2.61967      7.42678        -0.000349      0.000159      0.000237
     -1.50423      1.99929      2.94650         0.000347     -0.000153      0.000004
      4.33192      2.53814      5.93085         0.000085      0.000326     -0.000045
      2.22181      6.62288      1.54975         0.000065      0.000066     -0.000112
     -0.83102      2.46797      6.55283         0.000140      0.000123     -0.000110
      3.93582      1.74766      2.14897         0.000025     -0.000048     -0.000125
      0.40666      4.32434      2.31259        -0.000452     -0.000826      0.000227
      2.09485     -0.59592      2.94089        -0.000145     -0.000058     -0.000111
     -0.19861     -0.15888      5.67503         0.000105      0.000047     -0.000248
      5.90886      4.01037      1.51608        -0.000195     -0.000357     -0.000138
      2.81312      0.01726      6.62307         0.000024      0.000136      0.000053
     -0.52289     -0.88148      2.17354        -0.000405     -0.000138      0.000233
      2.65138      3.97996      0.08994         0.000094      0.000204      0.000274
      1.71724      2.07113      4.43312        -0.000301     -0.000085     -0.000019
     -1.94132      4.54774      4.43568        -0.000372      0.000020     -0.000052
      5.38415     -0.53351      4.37003        -0.000426     -0.000715      0.000345
 -----------------------------------------------------------------------------------
    total drift:                               -0.007582     -0.006156      0.013601
```

Strain 6 reversed is ε₆ = −1.5%.

```
point 1
DAV:  19    -0.499703075849E+03   -0.64629E-06   -0.74256E-06  4568   0.201E-02
   1 F= -.49970308E+03 E0= -.49970308E+03  d E =-.483272E-14
  in kB      -4.53177   -10.00682   -12.68339     7.39033    -1.23569    -0.27195
  largest force 333.5 meV/Å
point 2
DAV:  12    -0.499714059772E+03   -0.20278E-07   -0.13447E-05  4784   0.325E-02
   1 F= -.49971406E+03 E0= -.49971406E+03  d E =-.158810E-11
  in kB      -7.88322   -10.03726    -9.57315     2.89243    -0.29993     0.50280
  largest force 50.2 meV/Å
point 3
DAV:  11    -0.499713525327E+03   -0.39464E-06   -0.23909E-05  5614   0.485E-02
   1 F= -.49971353E+03 E0= -.49971353E+03  d E =-.328778E-11
  in kB      -8.41605   -10.27214    -9.09395     2.78081    -0.32104     0.61328
  largest force 45.7 meV/Å
point 4
DAV:  11    -0.499714444010E+03   -0.45331E-06   -0.17105E-05  5170   0.422E-02
   1 F= -.49971444E+03 E0= -.49971444E+03  d E =-.707440E-11
  in kB      -8.40172   -10.20336    -9.23890     2.96279    -0.35444     0.58497
  largest force 11.7 meV/Å
point 5
DAV:  14    -0.499714470573E+03   -0.58426E-07   -0.86303E-07  2866   0.881E-03
   1 F= -.49971447E+03 E0= -.49971447E+03  d E =-.146146E-26
  in kB      -8.50500   -10.26918    -9.36973     2.93267    -0.38238     0.62115
  largest force 16.3 meV/Å
point 6
DAV:  14    -0.499714530027E+03   -0.47643E-07   -0.55245E-07  2818   0.718E-03
   1 F= -.49971453E+03 E0= -.49971453E+03  d E =-.219103E-27
  in kB      -8.38889   -10.25081    -9.45240     2.90301    -0.34536     0.56250
  largest force 7.2 meV/Å
point 7
DAV:  14    -0.499714493306E+03   -0.39981E-07   -0.59909E-07  2820   0.695E-03
   1 F= -.49971449E+03 E0= -.49971449E+03  d E =-.231772E-27
  in kB      -8.34247   -10.19478    -9.37074     2.90388    -0.37216     0.61857
  largest force 10.2 meV/Å
point 8
DAV:  14    -0.499714540786E+03   -0.39458E-07   -0.58436E-07  2762   0.693E-03
   1 F= -.49971454E+03 E0= -.49971454E+03  d E =-.990480E-28
  in kB      -8.42943   -10.23380    -9.38994     2.91779    -0.35504     0.59176
  largest force 5.6 meV/Å
point 9
DAV:  14    -0.499714519968E+03   -0.45453E-07   -0.55987E-07  2746   0.625E-03
   1 F= -.49971452E+03 E0= -.49971452E+03  d E =-.423803E-28
  in kB      -8.41543   -10.20783    -9.37361     2.88951    -0.38615     0.60292
  largest force 7.6 meV/Å
point 10
DAV:  14    -0.499714519738E+03   -0.43532E-07   -0.52934E-07  2746   0.664E-03
   1 F= -.49971452E+03 E0= -.49971452E+03  d E =-.533117E-28
  in kB      -8.40625   -10.23542    -9.42619     2.89383    -0.35335     0.60795
  largest force 9.4 meV/Å
point 11
DAV:  14    -0.499714519463E+03   -0.24753E-07   -0.43843E-07  2828   0.626E-03
   1 F= -.49971452E+03 E0= -.49971452E+03  d E =-.595541E-28
  in kB      -8.39120   -10.18873    -9.36222     2.90122    -0.35347     0.59425
  largest force 5.4 meV/Å
point 12
DAV:  14    -0.499714519575E+03   -0.30268E-08   -0.30641E-08  2702   0.146E-03
   1 F= -.49971452E+03 E0= -.49971452E+03  d E =-.517584E-28
  in kB      -8.40384   -10.20211    -9.37511     2.90177    -0.35367     0.59420
  largest force 4.1 meV/Å
```

The last point's cell, positions and forces are:

```
  volume of cell :      548.47
      direct lattice vectors                 reciprocal lattice vectors
     8.208713800 -0.069383100 -0.001085600     0.122202941  0.044298936  0.051008372
    -2.832535900  7.805172100  0.007516400     0.001092898  0.128465379  0.053387154
    -2.296897800 -3.547689700  8.583817300     0.000014498 -0.000106888  0.116457988

 POSITION                                       TOTAL-FORCE (eV/Angst)
 -----------------------------------------------------------------------------------
      2.45767      5.35808      4.64875         0.000590     -0.000466     -0.000512
      3.27323      2.64664      4.31591         0.001879     -0.002048     -0.000474
     -0.46027     -3.04788      8.50098         0.000801      0.000291      0.000519
      1.01194      3.32991      0.23495        -0.001191      0.000589     -0.000038
      0.99332     -0.26620      7.25316        -0.001816      0.000245     -0.000085
      0.97885      2.68740      5.86688         0.001186     -0.000567      0.000315
      3.48818      3.47499      1.47789         0.000485      0.000456     -0.000362
      0.81271      2.51304      3.01994         0.001154      0.000912     -0.000434
     -1.97894      2.86609      4.60680         0.000061      0.000245      0.000146
     -1.05349     -0.01762      3.96876        -0.002039      0.000990     -0.000884
      0.32810      2.08825      8.55485         0.000564     -0.000006     -0.000925
      4.89133      0.79667      0.21788         0.000413      0.000011      0.000733
      4.67296     -2.78312      7.39944         0.000714     -0.000768      0.000245
      4.55650      0.18112      5.85799        -0.001545     -0.000154      0.000785
      7.14346      0.99019      1.33029         0.000362     -0.000382      0.000461
      4.34761     -0.01153      2.90709        -0.000187      0.000231     -0.000229
      1.66935      0.34982      4.53586        -0.002787      0.000450      0.000123
     -0.44502      5.22084      4.27369         0.000701      0.000320      0.000777
      3.99942     -0.62938      8.53252        -0.000286     -0.000314      0.000134
      5.47272      5.97790      0.47236         0.000342     -0.003221     -0.000134
     -2.62554      2.30802      7.34218         0.000255      0.000552      0.000916
     -2.70969      5.26431      5.84136         0.000023     -0.000210     -0.000606
     -0.12921      6.02677      1.54547        -0.001196     -0.000038      0.000273
     -2.92844      4.98526      3.06570        -0.000269      0.000870      0.000251
      6.31409      1.37935      0.08723        -0.000466      0.000057     -0.000124
     -1.08843      6.58401      0.17510        -0.000588      0.004027     -0.000295
      1.38976     -2.66383      7.31923        -0.000674      0.000381     -0.000669
      3.00168      4.58175      3.02540        -0.000236      0.000289     -0.000184
      0.62534      5.06416      5.85443         0.000461     -0.001223     -0.000270
      1.28628      1.36312      1.48448         0.000693     -0.000110     -0.000192
     -1.68591     -2.64327      6.65957         0.000204      0.000065      0.000290
     -2.31452      0.03171      7.21797        -0.000609     -0.001118      0.000472
      2.21372      2.60070      7.43112         0.000140     -0.001051     -0.000113
     -1.52449      2.03881      2.94505        -0.000355     -0.000168     -0.000192
      4.29098      2.46192      5.93970         0.000294      0.000388     -0.001176
      2.11544      6.58919      1.54553         0.000277      0.000261      0.000098
     -0.87045      2.48119      6.55908         0.000253      0.001474      0.000162
      3.91310      1.69264      2.15028         0.001893      0.001854      0.000586
      0.33786      4.31755      2.31155        -0.001030     -0.000209      0.000107
      2.11121     -0.62176      2.94300        -0.000125     -0.000544      0.001207
     -0.20012     -0.17281      5.66785         0.000317      0.000094      0.001366
      5.84498      3.90646      1.51743         0.000039     -0.000183     -0.000154
      2.81490     -0.02115      6.62074        -0.000926     -0.003577     -0.001284
     -0.51109     -0.87552      2.17770         0.002354      0.002591     -0.000607
      2.59010      3.93716      0.09024         0.000395     -0.000547      0.000218
      1.68885      2.05012      4.43234         0.000076      0.000903      0.000649
     -2.01022      4.56705      4.43662        -0.000331      0.000031     -0.000962
      5.39290     -0.61263      4.36027        -0.000270     -0.001673      0.000074
 -----------------------------------------------------------------------------------
    total drift:                                0.003491     -0.003940     -0.010466
```

### From the stresses to their changes

With a finite basis, VASP's normal stresses carry an offset, which its energies don't, and which falls as one over the volume. It can be read from any strain that changes the volume, provided that both its cells settled and stayed in the same state. Between the two signs, Simpson's rule gives the work per volume as (σ₊ + 4σ₀ + σ₋)·ε/3, and the excess of that over the rise in energy per volume, divided by the change in relative volume, is the offset.

| strain | work (MPa) | rise in energy (MPa) | change in relative volume | offset (GPa) |
| --- | --- | --- | --- | --- |
| 1 | 15.03 | -2.82 | 0.020 | 0.893 |
| 2 | 14.96 | -2.14 | 0.020 | 0.855 |
| 3 | 14.85 | -3.16 | 0.020 | 0.900 |

Their median, 0.893 GPa, times the unstrained volume over the cell's own, is taken off every normal stress from here on. The values span 0.045 GPa. That leaves the unstrained cell with a stress of -0.126 -0.129 -0.131 0.008 0.000 -0.002 GPa.

Strain 1. Less the offset, the relaxed stress is 1.324 0.473 0.847 0.041 0.074 -0.056 GPa, and the opposite strain's -1.667 -0.755 -1.166 -0.040 -0.060 0.040. Half their difference is 1.496 0.614 1.007 0.041 0.067 -0.048 GPa. From the first points, with the atoms clamped, it is 2.766 0.817 1.492 -0.030 0.071 0.209 GPa. The atoms relaxed away from where the strain put them. Taking half the difference between the two signs, the root mean square and the largest shift of each element are, in mÅ: O 13.5 and 21.7; P 9.6 and 9.6; V 0.9 and 0.9; Cu 7.0 and 10.9; As 8.1 and 9.0; Ta 3.6 and 3.6.

Strain 2. Less the offset, the relaxed stress is 0.470 0.968 0.724 0.158 -0.057 -0.170 GPa, and the opposite strain's -0.761 -1.318 -1.042 -0.151 0.072 0.171. Half their difference is 0.616 1.143 0.883 0.154 -0.065 -0.170 GPa. From the first points, with the atoms clamped, it is 0.778 2.665 1.191 0.057 -0.088 -0.158 GPa. The atoms relaxed away from where the strain put them. Taking half the difference between the two signs, the root mean square and the largest shift of each element are, in mÅ: O 16.3 and 32.1; P 9.2 and 9.2; V 11.6 and 11.6; Cu 7.2 and 13.1; As 6.8 and 9.1; Ta 10.2 and 10.2.

Strain 3. Less the offset, the relaxed stress is 0.843 0.726 1.898 0.150 0.017 -0.120 GPa, and the opposite strain's -1.154 -1.031 -2.273 -0.151 0.010 0.111. Half their difference is 0.998 0.878 2.085 0.150 0.004 -0.116 GPa. From the first points, with the atoms clamped, it is 1.467 1.203 3.208 0.182 0.065 -0.340 GPa. The atoms relaxed away from where the strain put them. Taking half the difference between the two signs, the root mean square and the largest shift of each element are, in mÅ: O 18.8 and 45.0; P 10.0 and 10.0; V 9.1 and 9.1; Cu 10.2 and 17.0; As 8.2 and 11.4; Ta 14.7 and 14.7.

Strain 4. Less the offset, the relaxed stress is -0.073 0.116 0.077 0.380 0.090 -0.041 GPa, and the opposite strain's -0.203 -0.354 -0.362 -0.386 -0.051 0.027. Half their difference is 0.065 0.235 0.220 0.383 0.071 -0.034 GPa. From the first points, with the atoms clamped, it is -0.056 0.077 0.262 0.930 -0.455 -0.115 GPa. The atoms relaxed away from where the strain put them. Taking half the difference between the two signs, the root mean square and the largest shift of each element are, in mÅ: O 19.8 and 44.4; P 16.4 and 16.4; V 12.8 and 12.8; Cu 10.4 and 21.3; As 13.5 and 18.3; Ta 11.2 and 11.2.

Strain 5. Less the offset, the relaxed stress is -0.042 -0.218 -0.130 0.057 0.402 0.060 GPa, and the opposite strain's -0.244 -0.007 -0.152 -0.091 -0.353 -0.078. Half their difference is 0.101 -0.105 0.011 0.074 0.378 0.069 GPa. From the first points, with the atoms clamped, it is 0.103 -0.138 0.093 -0.455 1.249 -0.025 GPa. The atoms relaxed away from where the strain put them. Taking half the difference between the two signs, the root mean square and the largest shift of each element are, in mÅ: O 18.3 and 34.3; P 15.1 and 15.1; V 10.3 and 10.3; Cu 10.5 and 20.0; As 12.2 and 17.0; Ta 8.4 and 8.4.

Strain 6. Less the offset, the relaxed stress is -0.202 -0.385 -0.310 -0.030 0.072 0.274 GPa, and the opposite strain's -0.052 0.128 0.045 0.035 -0.059 -0.290. Half their difference is -0.075 -0.256 -0.177 -0.033 0.066 0.282 GPa. From the first points, with the atoms clamped, it is 0.327 -0.221 -0.493 -0.115 -0.025 0.731 GPa. The atoms relaxed away from where the strain put them. Taking half the difference between the two signs, the root mean square and the largest shift of each element are, in mÅ: O 8.9 and 13.5; P 3.2 and 3.2; V 6.0 and 6.0; Cu 6.5 and 11.8; As 3.6 and 5.2; Ta 5.0 and 5.0.

### Checks

The energies give a second estimate of each strain's stiffness, ε·Cε/|ε|², which owes nothing to the stresses. It can be much noisier, since the number of plane waves changes in steps with the cell, and so is only a check against gross errors. The sag is the work done on a cell, by the trapezoid rule, less its rise in energy, as a mean over the two signs. It is near zero if the response is linear, and large if the atoms or electrons fell into another state.

| strain | stiffness from the stresses (GPa) | from the energies (GPa) | mean sag (meV/atom) | largest shift of an atom (mÅ) | largest stress that the fit misses (GPa) |
| --- | --- | --- | --- | --- | --- |
| 1 | 149.6 | 153.1 | -0.013 | 24.5 | 0.004 |
| 2 | 114.3 | 119.1 | -0.017 | 36.8 | 0.004 |
| 3 | 208.5 | 211.1 | -0.009 | 54.1 | 0.004 |
| 4 | 25.5 | 28.2 | -0.021 | 54.0 | 0.002 |
| 5 | 25.2 | 26.9 | -0.014 | 50.4 | 0.003 |
| 6 | 18.8 | 20.4 | -0.013 | 17.2 | 0.002 |

To test the k-mesh, strain 1's relaxed cells were calculated again on a 4×4×3 mesh, without relaxing further. Less the offset, the stress came out, in GPa, as:

```
strain 1          1.3259 0.4757 0.8478 0.0402 0.0730 -0.0560
strain 1 reversed -1.6654 -0.7524 -1.1667 -0.0415 -0.0600 0.0410
```

Divided by the strain's smallest component, 1%, the change in half their difference moves a constant by at most 0.07 GPa.

To test the strain's size, strain 6 was repeated at half of it.

For ε₆ = 0.75%, the points were:

```
point 1
DAV:  16    -0.499718216084E+03   -0.14570E-05   -0.22660E-05  5466   0.325E-02
   1 F= -.49971822E+03 E0= -.49971822E+03  d E =-.667047E-34
  in kB      -9.33728    -6.58744    -5.18466    -3.61591     0.48784     0.12333
  largest force 158.4 meV/Å
point 2
DAV:  11    -0.499721001126E+03    0.63264E-06   -0.15362E-05  5362   0.404E-02
   1 F= -.49972100E+03 E0= -.49972100E+03  d E =-.178701E-35
  in kB      -7.34618    -6.38427    -6.55630    -1.33446     0.11408    -0.30504
  largest force 34.5 meV/Å
point 3
DAV:  11    -0.499720116692E+03    0.12171E-05   -0.21284E-05  5696   0.492E-02
   1 F= -.49972012E+03 E0= -.49972012E+03  d E =-.940177E-36
  in kB      -6.94498    -6.14661    -6.88568    -1.01701    -0.03454    -0.40226
  largest force 49.5 meV/Å
point 4
DAV:  11    -0.499721187215E+03    0.76840E-06   -0.12969E-05  5344   0.333E-02
   1 F= -.49972119E+03 E0= -.49972119E+03  d E =-.234775E-36
  in kB      -7.28302    -6.36138    -6.75568    -1.40021     0.10923    -0.34978
  largest force 5.8 meV/Å
point 5
DAV:  14    -0.499721139436E+03   -0.37144E-07   -0.40981E-07  2802   0.581E-03
   1 F= -.49972114E+03 E0= -.49972114E+03  d E =-.176758E-36
  in kB      -7.26445    -6.35052    -6.70738    -1.39149     0.14822    -0.37770
  largest force 9.7 meV/Å
point 6
DAV:  14    -0.499721196859E+03   -0.38555E-07   -0.35401E-07  2776   0.576E-03
   1 F= -.49972120E+03 E0= -.49972120E+03  d E =-.931971E-37
  in kB      -7.29700    -6.37059    -6.72116    -1.37167     0.12206    -0.35259
  largest force 4.5 meV/Å
point 7
DAV:  14    -0.499721162073E+03   -0.39829E-07   -0.46706E-07  2848   0.694E-03
   1 F= -.49972116E+03 E0= -.49972116E+03  d E =-.621088E-37
  in kB      -7.32427    -6.41159    -6.78344    -1.36694     0.11677    -0.36961
  largest force 7.8 meV/Å
point 8
DAV:  14    -0.499721204740E+03   -0.39545E-07   -0.43297E-07  2786   0.654E-03
   1 F= -.49972120E+03 E0= -.49972120E+03  d E =-.712585E-37
  in kB      -7.29604    -6.38876    -6.74607    -1.37060     0.13171    -0.37092
  largest force 4.2 meV/Å
point 9
DAV:  14    -0.499721181635E+03   -0.37202E-07   -0.50757E-07  2802   0.669E-03
   1 F= -.49972118E+03 E0= -.49972118E+03  d E =-.408187E-37
  in kB      -7.31035    -6.38851    -6.75509    -1.37569     0.14777    -0.36355
  largest force 5.6 meV/Å
point 10
DAV:  14    -0.499721181761E+03   -0.34634E-08   -0.28804E-08  2702   0.143E-03
   1 F= -.49972118E+03 E0= -.49972118E+03  d E =-.360153E-37
  in kB      -7.31753    -6.39608    -6.76424    -1.37507     0.14801    -0.36477
  largest force 4.1 meV/Å
```

For ε₆ = −0.75%, the points were:

```
point 1
DAV:  23    -0.499717842257E+03   -0.30817E-06   -0.63001E-06  4162   0.203E-02
   1 F= -.49971784E+03 E0= -.49971784E+03  d E =-.756454E-25
  in kB      -5.86115    -8.57650    -9.91120     3.69833    -0.65963    -0.13853
  largest force 165.4 meV/Å
point 2
DAV:  10    -0.499720567724E+03    0.10666E-05   -0.95724E-06  4632   0.289E-02
   1 F= -.49972057E+03 E0= -.49972057E+03  d E =-.180510E-13
  in kB      -7.93712    -9.01178    -8.72053     1.45438    -0.14065     0.24457
  largest force 27.7 meV/Å
point 3
DAV:   9    -0.499720471193E+03    0.17885E-05   -0.17028E-05  5988   0.461E-02
   1 F= -.49972047E+03 E0= -.49972047E+03  d E =-.377500E-11
  in kB      -8.56965    -9.43570    -8.83225     1.37959    -0.18590     0.27178
  largest force 16.8 meV/Å
point 4
DAV:   8    -0.499720617515E+03   -0.36988E-06   -0.15150E-05  5168   0.236E-02
   1 F= -.49972062E+03 E0= -.49972062E+03  d E =-.107403E-27
  in kB      -8.26889    -9.14787    -8.66242     1.47665    -0.23786     0.30436
  largest force 7.3 meV/Å
point 5
DAV:  14    -0.499717735619E+03    0.23315E-06   -0.23843E-06  3056   0.140E-02
   1 F= -.49971774E+03 E0= -.49971774E+03  d E =-.326751E-28
  in kB      -7.88574    -9.02390    -9.14016     1.88804    -0.30979     0.34460
  largest force 53.8 meV/Å
point 6
DAV:  14    -0.499720654488E+03    0.29671E-06   -0.15580E-06  3024   0.121E-02
   1 F= -.49972065E+03 E0= -.49972065E+03  d E =-.727655E-29
  in kB      -7.91604    -8.87493    -8.54561     1.52782    -0.24129     0.31325
  largest force 10.9 meV/Å
point 7
DAV:  14    -0.499720665639E+03   -0.43896E-07   -0.45130E-07  2834   0.624E-03
   1 F= -.49972067E+03 E0= -.49972067E+03  d E =-.288231E-29
  in kB      -8.01307    -8.96091    -8.56620     1.49338    -0.19897     0.28751
  largest force 5.9 meV/Å
point 8
DAV:  14    -0.499720643000E+03   -0.49527E-07   -0.55197E-07  2788   0.636E-03
   1 F= -.49972064E+03 E0= -.49972064E+03  d E =-.894535E-30
  in kB      -8.06890    -8.94185    -8.48731     1.42327    -0.21621     0.31140
  largest force 8.8 meV/Å
point 9
DAV:  14    -0.499720685564E+03   -0.30581E-07   -0.41014E-07  2744   0.562E-03
   1 F= -.49972069E+03 E0= -.49972069E+03  d E =-.723699E-30
  in kB      -8.04400    -8.95599    -8.53413     1.47547    -0.20581     0.30598
  largest force 7.9 meV/Å
point 10
DAV:  14    -0.499720645026E+03   -0.49869E-07   -0.52236E-07  2856   0.703E-03
   1 F= -.49972065E+03 E0= -.49972065E+03  d E =-.409485E-30
  in kB      -8.04660    -8.94317    -8.53361     1.47738    -0.19649     0.27140
  largest force 10.2 meV/Å
point 11
DAV:  14    -0.499720681739E+03   -0.47708E-07   -0.36657E-07  2768   0.595E-03
   1 F= -.49972068E+03 E0= -.49972068E+03  d E =-.328474E-30
  in kB      -8.05126    -8.95336    -8.53155     1.45558    -0.21063     0.30188
  largest force 3.3 meV/Å
point 12
DAV:  14    -0.499720681898E+03   -0.28376E-08   -0.28410E-08  2702   0.144E-03
   1 F= -.49972068E+03 E0= -.49972068E+03  d E =-.261242E-30
  in kB      -8.05784    -8.95994    -8.53955     1.45549    -0.21074     0.30174
  largest force 2.7 meV/Å
```

Less the offset, the relaxed stress is -0.161 -0.253 -0.216 -0.015 0.036 0.138 GPa, and the opposite strain's -0.087 0.003 -0.039 0.021 -0.030 -0.146. Half their difference is -0.037 -0.128 -0.089 -0.018 0.033 0.142 GPa. Doubled, that is -0.074 -0.256 -0.178 -0.036 0.067 0.283 GPa, against the whole strain's -0.075 -0.256 -0.177 -0.033 0.066 0.282. The difference has a part of 0.0002 GPa that is common to the three normal stresses, and at most 0.0033 GPa besides. The first is read as noise in the pressure, which any strain would have, and over a normal strain of 1% it is 0.02 GPa in a constant. The second holds noise as well as any curvature, and over the whole strain's smallest component, 1.5%, it is 0.22 GPa.

### The tensor

A least-squares fit of a tensor with the crystal's symmetry to all these stresses has 15 to spare. It leaves at most 0.41 GPa unexplained in a constant, and a standard deviation of 0.25 GPa. With the atoms relaxed it is, in GPa:

```
   149.6     61.5    100.2      4.3      6.7     -4.9
    61.5    114.3     88.1     15.6     -6.9    -17.1
   100.2     88.1    208.5     14.8      0.6    -11.7
     4.3     15.6     14.8     25.5      4.8     -2.2
     6.7     -6.9      0.6      4.8     25.2      4.5
    -4.9    -17.1    -11.7     -2.2      4.5     18.8
```

With the atoms clamped it is:

```
   276.6     79.8    147.9     -3.5      7.0     21.5
    79.8    266.5    119.7      5.3     -9.1    -15.1
   147.9    119.7    320.8     17.7      6.3    -33.2
    -3.5      5.3     17.7     62.0    -30.3     -7.7
     7.0     -9.1      6.3    -30.3     83.2     -1.7
    21.5    -15.1    -33.2     -7.7     -1.7     48.7
```

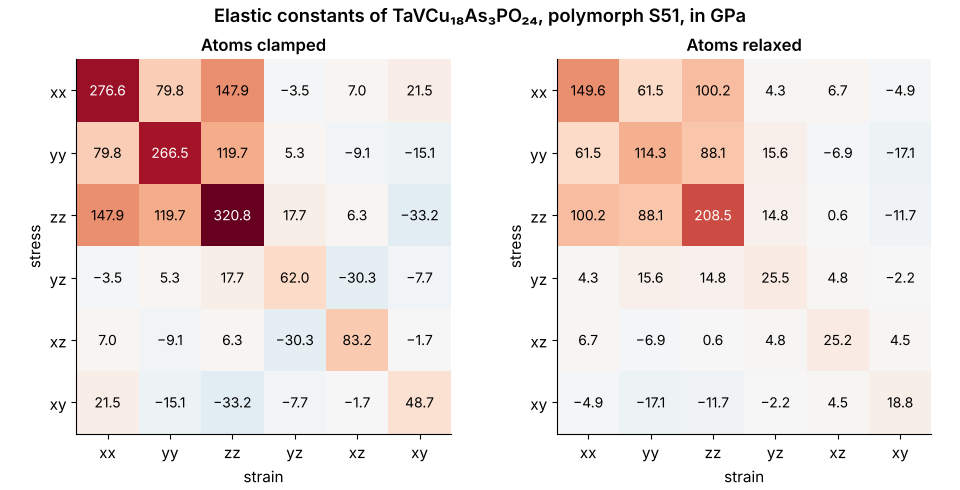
The elastic constants of polymorph S51 in GPa, with the atoms carried along by the strain (left) and after they relax (right). The atoms' own relaxation lowers the six diagonal constants by 35 to 70%.

The error bar of a constant is taken as the root of the summed squares of the fit's scatter, the change with the mesh and the change with the size of the strain, which is √(0.25² + 0.07² + 0.22²) = 0.34 GPa. A constant with an index of 1, 2 or 3 also has the noise in the pressure, which makes √(0.34² + 0.02²) = 0.34 GPa. It covers those alone, as far as the runs here test them. It leaves out the cutoff, the Fourier grids, the limit on forces, the stress left in the unstrained cell, the functional's error and the effect of temperature.

A crystal is mechanically stable if every strain costs energy, which needs all six eigenvalues to be positive in Kelvin's form, where each shear's row and column is multiplied by √2. They are 28.4, 30.2, 59.0, 68.2, 84.9 and 340.7 GPa. It is mechanically stable, since the tensor's least eigenvalue is 28.4 GPa, for a strain in the proportions ε₂ = 0.21, ε₄ = 0.08, ε₅ = −0.29, ε₆ = 1. This tests uniform strains only. The atoms relax within each strained cell's own size and symmetry, so an unstable vibration need not show.

### A polycrystal's moduli

The compliance is the tensor's inverse. In 1/TPa it is:

```
   10.96    -3.79    -3.99     3.45    -4.23    -1.62
   -3.79    16.79    -4.23    -7.39     5.44     9.42
   -3.99    -4.23     8.64    -1.71    -0.03     0.31
    3.45    -7.39    -1.71    46.52   -12.10     1.54
   -4.23     5.44    -0.03   -12.10    46.20    -8.64
   -1.62     9.42     0.31     1.54    -8.64    63.71
```

Voigt's bound gives every grain the same strain. With A = C₁₁ + C₂₂ + C₃₃ = 472.4, B = C₁₂ + C₁₃ + C₂₃ = 249.8 and D = C₄₄ + C₅₅ + C₆₆ = 69.5 GPa, the bulk modulus is (A + 2B)/9 = 108.0 GPa and the shear modulus (A − B + 3D)/15 = 28.7 GPa. Reuss's bound gives every grain the same stress. The same sums of the compliance are A′ = 36.38, B′ = -12.01 and D′ = 156.43 per TPa, so the bulk modulus is 1/(A′ + 2B′) = 80.9 GPa and the shear modulus 15/(4A′ − 4B′ + 3D′) = 22.6 GPa.

Hill's means of the two bounds are K = 94.4 GPa and G = 25.7 GPa. Young's modulus is then 9KG/(3K + G) = 70.7 GPa, and Poisson's ratio (3K − 2G)/(6K + 2G) = 0.375. The universal index of anisotropy comes from the ratios of the bounds, as 5 × 28.743/22.629 + 107.992/80.879 − 6 = 1.69, where an isotropic solid has 0.

Pugh's ratio K/G is 3.68. The larger it is, the more easily the crystal shears for its resistance to compression.

### How it depends on direction

Written with four indices, C_ijkl is the entry of Voigt's matrix, and S_ijkl is that of the compliance above, halved for each of its two pairs of indices that is a shear. Along a unit vector n, Young's modulus is 1/(S_ijkl n_i n_j n_k n_l), and the linear compressibility, by which a pressure shortens that direction, is S_ijkk n_i n_j. The shear modulus and Poisson's ratio also depend on a second direction at right angles, so the table has their ranges. The squares of the three sound speeds are the eigenvalues of C_ijkl n_j n_l over the density. The directions are those of the conventional cell.

| direction | Young's modulus (GPa) | linear compressibility (1/TPa) | shear modulus (GPa) | Poisson's ratio | sound speeds (km/s) |
| --- | --- | --- | --- | --- | --- |
| [1 0 0] | 91.2 | 3.17 | 14.9 to 23.4 | 0.20 to 0.51 | 1.62, 2.12, 4.96 |
| [0 1 0] | 72.5 | 5.57 | 15.3 to 19.3 | 0.14 to 0.46 | 1.63, 1.92, 4.70 |
| [0 0 1] | 80.5 | 4.09 | 15.3 to 23.8 | 0.18 to 0.49 | 1.58, 2.09, 5.29 |
| [1 1 0] | 37.6 | 10.74 | 27.9 to 32.6 | 0.15 to 0.45 | 2.16, 2.46, 3.81 |
| [1 −1 0] | 57.9 | 1.23 | 15.3 to 41.7 | 0.24 to 0.69 | 1.59, 2.62, 4.80 |
| [1 0 1] | 53.6 | 2.60 | 25.2 to 30.8 | 0.27 to 0.59 | 2.05, 2.36, 5.16 |
| [1 0 −1] | 59.0 | 4.38 | 15.3 to 35.5 | 0.07 to 0.67 | 1.65, 2.47, 4.79 |
| [0 1 1] | 65.4 | -1.37 | 29.0 to 30.9 | 0.30 to 0.79 | 2.24, 2.29, 5.59 |
| [0 1 −1] | 45.5 | 8.26 | 15.1 to 32.9 | 0.07 to 0.56 | 1.65, 2.34, 4.30 |
| [1 1 1] | 99.1 | 1.48 | 24.1 to 28.7 | 0.27 to 0.58 | 2.10, 2.38, 5.68 |
| [1 1 −1] | 44.2 | 9.66 | 18.7 to 25.1 | 0.12 to 0.45 | 1.93, 2.07, 4.17 |
| [1 −1 1] | 42.1 | 4.47 | 21.1 to 35.8 | 0.33 to 0.48 | 2.04, 2.48, 4.48 |
| [1 −1 −1] | 55.9 | -0.17 | 21.0 to 38.3 | 0.36 to 0.65 | 2.01, 2.59, 5.05 |

Over all directions, given as Cartesian unit vectors, Young's modulus runs from 36.9 GPa along (0.54, 0.83, -0.13) to 118.7 GPa along (0.07, 0.13, 0.99), and the linear compressibility runs from -1.37 per TPa along (-0.46, 0.40, 0.79) to 11.36 per TPa along (0.42, 0.88, -0.21). The shear modulus runs from 14.4 to 41.9 GPa, and Poisson's ratio from 0.02 to 0.90. It lengthens along one direction under pressure.

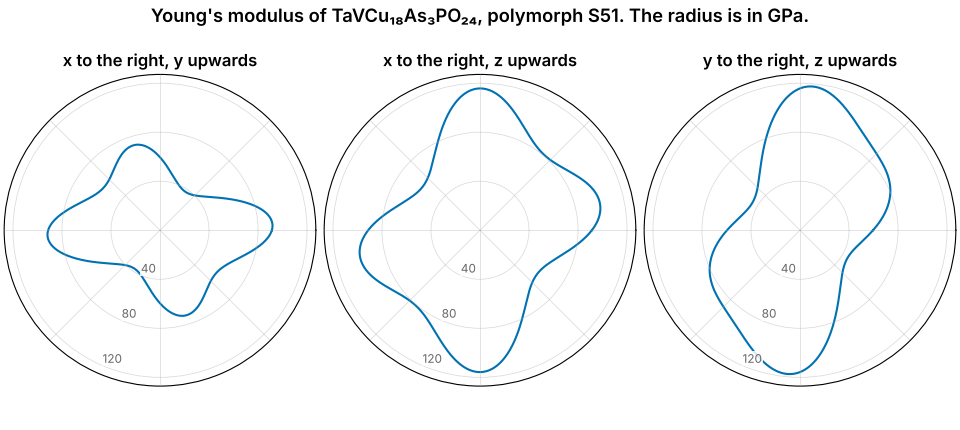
Young's modulus of polymorph S51 along each direction in the three Cartesian planes. An isotropic solid would give three equal circles. Over all directions, in these planes or not, it runs from 36.9 to 118.7 GPa.

### Sound and the Debye temperature

With the standard atomic masses, the cell's 2015.43 u in 548.50 Å³ make a density ρ of 6.102 g/cm³. In a polycrystal the longitudinal speed is √((K + 4G/3)/ρ) = 4.592 km/s and the transverse √(G/ρ) = 2.052 km/s. With these as v_l and v_t, Debye's mean speed is v = [(2/v_t³ + 1/v_l³)/3]^(−1/3) = 2.315 km/s. Averaging the single crystal's own 1/v³ over directions gives 2.255 km/s instead. With 48 atoms in the cell, Debye's wave number is k_D = (6π² N/V)^(1/3) = 1.7305 per Å, and the Debye temperature is ħ k_D v/k_B = 306 K. It governs the lattice's heat capacity at low temperatures, and ignores the optical branches.

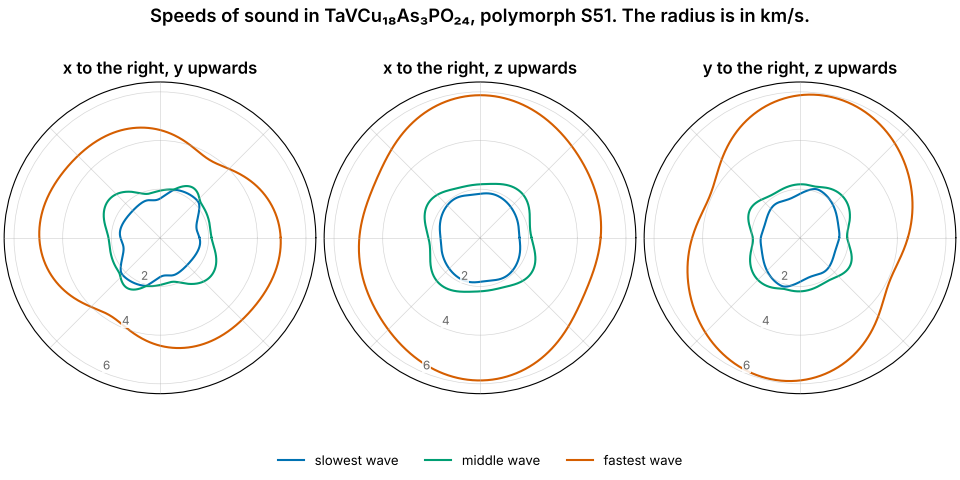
The phase speeds of the three sound waves of polymorph S51 along each direction in the three Cartesian planes. In these planes the slowest falls to 1.54 km/s, and the fastest reaches 5.93 km/s.

For error bars, the working above was repeated on 1,000 tensors. In each, every independent constant was shifted by a Gaussian draw with a standard deviation of 0.34 GPa. The noise in the pressure, 0.02 GPa, was drawn once for all the constants whose indices are both at most 3, and separately for each that has one such index. Half the range that holds the middle 68% of the results gives K = 94.4 ± 0.3 GPa, G = 25.7 ± 0.2 GPa, a Young's modulus of 70.7 ± 0.4 GPa, a Poisson's ratio of 0.375 ± 0.001, a longitudinal speed of 4.59 ± 0.01 km/s, a transverse speed of 2.05 ± 0.01 km/s and a Debye temperature of 306 ± 1 K. These leave out the uncertainty of Hill's mean itself, which the bounds put within ±13.6 GPa for K and ±3.1 GPa for G.

### Films

A film that is held to a substrate has an equal strain e in its plane and no stress on its faces. Its energy per volume is M e², where M is the plane's biaxial modulus, and its strain along the normal is proportional to e. The tensor gives these for the low-index planes:

| plane | biaxial modulus (GPa) | normal strain over e | energy at a misfit of 2% (meV/atom) |
| --- | --- | --- | --- |
| (1 0 0) | 158.8 | -1.05 | 4.5 |
| (0 1 0) | 146.4 | -1.00 | 4.2 |
| (0 0 1) | 107.5 | -0.88 | 3.1 |
| (1 1 0) | 123.2 | -1.37 | 3.5 |
| (1 0 1) | 114.8 | -0.97 | 3.3 |
| (1 0 −1) | 124.1 | -1.22 | 3.5 |
| (1 −1 0) | 103.4 | -1.32 | 3.0 |
| (0 1 1) | 104.9 | -0.92 | 3.0 |
| (0 1 −1) | 136.2 | -1.51 | 3.9 |
| (1 1 1) | 113.2 | -1.05 | 3.2 |
| (1 1 −1) | 133.4 | -1.87 | 3.8 |
| (1 −1 1) | 79.9 | -1.46 | 2.3 |
| (1 −1 −1) | 72.4 | -1.21 | 2.1 |

### How far to trust it

These are the constants of a perfect crystal at 0 K without vibrations. Warming usually softens a crystal, and pores soften a polycrystal much more. No error bar here covers the functional's own error. The cell has no centre of inversion, so a strain may polarise it. These constants are at zero electric field, and the sound speeds leave out the stiffening that such a polarisation would bring.

## Compression and biaxial strain of TaVCu18As3PO24, polymorph S51

The elastic constants hold for small strains. These calculations go further, to see how the crystal stiffens under pressure, which of its bonds give way, and what it would cost to hold it to a substrate. They also follow its gap.

### The set-up

The settings and the unstrained structure are those of the elastic constants: VASP with plane waves up to 600 eV and r²SCAN+rVV10, in a cell of 48 atoms with a 3×3×2 k-mesh. There is no spin polarisation or spin–orbit coupling. Normal stresses first have the finite basis's offset taken off, which the strained cells put at 0.893 GPa, with tension positive, times the unstrained volume over the cell's own. The unstrained cell keeps a stress of -0.126 -0.129 -0.131 0.008 0.000 -0.002 GPa, with tension positive and in the order xx, yy, zz, yz, xz, xy. All pressures, stresses and energies here are counted from the unstrained cell's. A gap is the least over the k-mesh and the two k-points at which an earlier k-mesh had its band edges, so an edge that moved elsewhere, or to another k-point that was equivalent before the strain, would be missed. The k-points are in the calculated cell's reciprocal vectors. A relaxation starts from a guess in the open learned potential PET-OMat, as far as that stays near the start, and DFT takes it to forces under 10 meV/Å, or 20 after eight points. One that doesn't get there may end by repeating its best geometry. For each point the listings have VASP's last cycle, its energy in eV and its stress, and then the largest force. The stress is in kbar, in the order xx, yy, zz, xy, yz, zx, and is positive in compression, so a tenth of the mean of the first three is a pressure in GPa. The unstrained cell's last point was:

```
DAV:  14    -0.499723048369E+03   -0.31941E-08   -0.23109E-08  2678   0.138E-03
   1 F= -.49972305E+03 E0= -.49972305E+03  d E =-.426343E-33
  in kB      -7.66716    -7.63589    -7.61245     0.02200    -0.07809    -0.00050
```

The levels, in eV, are:

```
on the mesh  k = 0.0000 0.0000 0.0000  highest filled 4.9460  lowest empty 5.5246
at an edge   k = 0.0000 0.0000 0.0000  highest filled 4.9460  lowest empty 5.5246
```

The gap is 5.5246 − 4.9460 = 0.5786 eV.

### Under pressure

At each pressure the cell and the atoms relax to the least enthalpy, E + PV. The cell keeps its atoms and whatever symmetry it has, so a transition that needs a larger or less symmetric one would not show. Space groups are those found within 0.01 Å.

At a target of 2.00 GPa the points were:

```
point 1
DAV:  21    -0.499479513419E+03    0.21040E-05   -0.11506E-05  5074   0.365E-02
   1 F= -.49947951E+03 E0= -.49947951E+03  d E =-.435792E-22
  in kB      12.95678    11.31041    11.76478     0.15385     0.42969     0.67164
  largest force 350.1 meV/Å
point 2
DAV:  16    -0.499608669711E+03    0.19083E-06   -0.73149E-06  3808   0.280E-02
   1 F= -.49960867E+03 E0= -.49960867E+03  d E =-.184208E-15
  in kB      10.02992     8.02895     8.87757    -0.13845     1.19898     0.67207
  largest force 181.2 meV/Å
point 3
DAV:  17    -0.499605395797E+03   -0.51042E-06   -0.13476E-05  4808   0.270E-02
   1 F= -.49960540E+03 E0= -.49960540E+03  d E =-.314573E-23
  in kB       7.97047     9.61049     9.08451    -0.16039    -0.85787    -0.39276
  largest force 251.6 meV/Å
point 4
DAV:  14    -0.499622284898E+03   -0.32890E-06   -0.99141E-06  4320   0.253E-02
   1 F= -.49962228E+03 E0= -.49962228E+03  d E =-.858472E-20
  in kB      12.49026    13.99495    14.29321    -0.44496    -1.19364     0.66130
  largest force 105.5 meV/Å
point 5
DAV:  13    -0.499635134345E+03   -0.18777E-05   -0.21440E-05  5088   0.289E-02
   1 F= -.49963513E+03 E0= -.49963513E+03  d E =-.469368E-18
  in kB      13.46403    13.33476    13.44582    -0.21301    -0.19173     0.19108
  largest force 119.1 meV/Å
point 6
DAV:  13    -0.499639133260E+03   -0.56213E-06   -0.16087E-05  4768   0.300E-02
   1 F= -.49963913E+03 E0= -.49963913E+03  d E =-.267241E-17
  in kB      12.28880    11.78074    12.20263     0.08200    -0.04547     0.01584
  largest force 135.8 meV/Å
point 7
DAV:  13    -0.499638032046E+03   -0.98103E-06   -0.12564E-05  4994   0.247E-02
   1 F= -.49963803E+03 E0= -.49963803E+03  d E =-.237533E-19
  in kB      10.74483    11.48993    11.32801     0.02747    -0.49672     0.36762
  largest force 70.5 meV/Å
point 8
DAV:  11    -0.499639469162E+03   -0.67931E-06   -0.23717E-05  5680   0.540E-02
   1 F= -.49963947E+03 E0= -.49963947E+03  d E =-.407373E-18
  in kB      12.24384    12.51023    12.56133    -0.15524    -0.35727     0.20898
  largest force 45.4 meV/Å
point 9
DAV:  12    -0.499639058420E+03   -0.20133E-06   -0.80371E-06  3928   0.265E-02
   1 F= -.49963906E+03 E0= -.49963906E+03  d E =-.324237E-17
  in kB      12.43270    12.31873    12.37856     0.02069    -0.05419    -0.02814
  largest force 33.9 meV/Å
point 10
DAV:  11    -0.499638970613E+03    0.85936E-06   -0.62157E-06  3920   0.361E-02
   1 F= -.49963897E+03 E0= -.49963897E+03  d E =-.108901E-17
  in kB      12.06196    12.11306    12.21291     0.04214    -0.16927     0.08793
  largest force 18.6 meV/Å
```

The last point's cell, positions and forces are:

```
  volume of cell :      536.33
      direct lattice vectors                 reciprocal lattice vectors
     8.187079172 -0.057104440 -0.073738029     0.122919111  0.044434479  0.051684114
    -2.813266632  7.655297092  0.109223066     0.001378983  0.130391507  0.052129282
    -2.372089706 -3.398397403  8.563195476     0.001040873 -0.001280509  0.116558984

 POSITION                                       TOTAL-FORCE (eV/Angst)
 -----------------------------------------------------------------------------------
      2.58757      5.24861      4.86234        -0.003641      0.007392     -0.010427
      3.21797      2.60826      4.25957        -0.000583      0.003922      0.000041
     -0.65519     -2.85627      8.32705        -0.001769      0.004611      0.012988
      1.02132      3.29611      0.29743        -0.001412      0.000559      0.003085
      0.93256     -0.18392      7.31408         0.002124     -0.000625     -0.002308
      0.93023      2.68300      5.81571        -0.002286     -0.001184      0.003138
      3.48646      3.46951      1.54759         0.002789     -0.001680      0.000467
      0.76046      2.46580      2.98079        -0.003932     -0.004152      0.002010
     -2.03419      2.92287      4.61349        -0.004128      0.003499     -0.002171
     -1.15202      0.16917      4.11743        -0.010439      0.001069      0.006332
      0.26564      2.19619      8.57196        -0.003540     -0.002251     -0.000790
      4.80105      0.76843      0.24955         0.013020      0.010680     -0.006584
      4.50279     -2.75191      7.39800        -0.002027     -0.001270      0.003881
      4.45234      0.22229      5.84040        -0.000774     -0.007025     -0.004904
      7.07188      0.88056      1.33941        -0.011903      0.006881     -0.006605
      4.27634     -0.02842      2.91007         0.003610      0.000812      0.000504
      1.61060      0.32354      4.50980         0.004917     -0.001588      0.005073
     -0.37078      5.18076      4.26479         0.004602      0.005368     -0.000752
      3.92235     -0.57517      8.52249         0.002462     -0.017682      0.005321
      5.51671      5.76182      0.36735        -0.002497      0.001432      0.015872
     -2.63852      2.34598      7.33859        -0.001439      0.009287     -0.001134
     -2.65484      5.33033      5.83907         0.002851      0.003082     -0.007201
     -0.10985      5.97739      1.54795        -0.000537      0.008207     -0.005000
     -2.88843      5.04432      3.07565         0.012185     -0.005411      0.001507
      6.24506      1.28814      0.09008        -0.005546      0.004127      0.001076
     -1.07789      6.46679      0.16030         0.004876      0.003182     -0.003585
      1.32288     -2.52471      7.26125         0.008634      0.000982     -0.001418
      3.01059      4.53742      3.14850        -0.001082     -0.001378      0.003449
      0.57741      5.01736      5.91576         0.000256     -0.002158      0.002302
      1.23670      1.35419      1.40241        -0.000406     -0.003278     -0.002905
     -1.74459     -2.56235      6.62368        -0.003560      0.006195      0.002243
     -2.39536      0.08530      7.27054         0.001044     -0.009119      0.000736
      2.16968      2.60245      7.34974        -0.006319     -0.004853     -0.008485
     -1.56005      2.02274      2.99195        -0.000815      0.000007     -0.002293
      4.25947      2.49184      5.86707        -0.000396      0.002990     -0.001873
      2.10100      6.45608      1.63859        -0.000775     -0.000207      0.001360
     -0.89833      2.50813      6.54695        -0.000009      0.000246      0.000191
      3.88650      1.68091      2.16812         0.000731     -0.000897      0.001262
      0.31847      4.26682      2.30704        -0.000528     -0.000381     -0.000480
      2.07777     -0.55239      2.86012         0.001055     -0.002192      0.000808
     -0.26671     -0.07557      5.76197        -0.004106     -0.000095      0.000605
      5.83051      3.88025      1.48354        -0.000132     -0.000265      0.001362
      2.73023      0.03177      6.62625        -0.001886     -0.000875     -0.003939
     -0.57908     -0.84910      2.15534         0.004763     -0.006839     -0.004478
      2.60107      3.90497      0.15051         0.000143     -0.000652      0.000959
      1.63110      2.01496      4.39292         0.002651     -0.001267     -0.000821
     -1.96933      4.61698      4.45454        -0.010258     -0.010153     -0.000266
      5.33526     -0.57050      4.37454         0.014013      0.002951      0.001846
 -----------------------------------------------------------------------------------
    total drift:                                0.000283     -0.002179      0.003945
```

The levels, in eV, are:

```
on the mesh  k = 0.0000 0.0000 0.0000  highest filled 5.2047  lowest empty 5.7542
at an edge   k = 0.0000 0.0000 0.0000  highest filled 5.2048  lowest empty 5.7542
```

The gap is 5.7542 − 5.2048 = 0.5494 eV.

At a target of 5.00 GPa the points were:

```
point 1
DAV:  20    -0.499241623330E+03   -0.14419E-05   -0.84288E-06  4608   0.256E-02
   1 F= -.49924162E+03 E0= -.49924162E+03  d E =-.102593E-17
  in kB      37.62364    37.44546    36.29028     1.88430     0.40699     0.46439
  largest force 280.8 meV/Å
point 2
DAV:  16    -0.499273743203E+03    0.61142E-06   -0.14012E-05  4544   0.410E-02
   1 F= -.49927374E+03 E0= -.49927374E+03  d E =-.160964E-14
  in kB      39.44805    39.33811    40.12298     0.43573    -0.25953     0.80693
  largest force 250.2 meV/Å
point 3
DAV:  14    -0.499291976909E+03   -0.52357E-06   -0.10872E-05  4528   0.288E-02
   1 F= -.49929198E+03 E0= -.49929198E+03  d E =-.197749E-12
  in kB      41.99436    43.22553    43.06643     0.13041    -0.76749     0.77314
  largest force 110.4 meV/Å
point 4
DAV:  13    -0.499301360366E+03   -0.77677E-06   -0.18344E-05  4988   0.283E-02
   1 F= -.49930136E+03 E0= -.49930136E+03  d E =-.825618E-15
  in kB      42.69970    42.96170    42.64493    -0.03402    -0.48035    -0.03673
  largest force 65.1 meV/Å
point 5
DAV:  12    -0.499310474668E+03    0.88847E-07   -0.21529E-05  5674   0.419E-02
   1 F= -.49931047E+03 E0= -.49931047E+03  d E =-.795975E-14
  in kB      41.65033    41.57965    41.64776    -0.18423    -0.30549     0.06261
  largest force 54.8 meV/Å
point 6
DAV:  11    -0.499310841536E+03    0.36230E-06   -0.22576E-05  5560   0.565E-02
   1 F= -.49931084E+03 E0= -.49931084E+03  d E =-.421309E-12
  in kB      41.38018    41.67643    41.89349    -0.20451    -0.24979     0.37751
  largest force 35.6 meV/Å
point 7
DAV:  11    -0.499306905060E+03   -0.51071E-06   -0.11594E-05  4344   0.356E-02
   1 F= -.49930691E+03 E0= -.49930691E+03  d E =-.146872E-12
  in kB      41.47372    41.70359    41.75355    -0.09564    -0.18288     0.13686
  largest force 22.8 meV/Å
point 8
DAV:   9    -0.499303292555E+03    0.88286E-06   -0.21213E-05  6024   0.439E-02
   1 F= -.49930329E+03 E0= -.49930329E+03  d E =-.205966E-12
  in kB      42.49058    42.26881    42.50622     0.02099    -0.09595     0.02218
  largest force 18.3 meV/Å
point 9
DAV:  10    -0.499301920347E+03   -0.30952E-07   -0.23740E-05  7088   0.590E-02
   1 F= -.49930192E+03 E0= -.49930192E+03  d E =-.344238E-12
  in kB      41.97647    41.68469    41.94683     0.03715    -0.00946    -0.04028
  largest force 17.3 meV/Å
```

The last point's cell, positions and forces are:

```
  volume of cell :      521.13
      direct lattice vectors                 reciprocal lattice vectors
     8.094707074 -0.140849741 -0.035804578     0.124572570  0.046474667  0.051181038
    -2.862253325  7.566391379  0.095987415     0.002535758  0.132460353  0.052205894
    -2.268581832 -3.321487751  8.537695177     0.000493912 -0.001294321  0.116755329

 POSITION                                       TOTAL-FORCE (eV/Angst)
 -----------------------------------------------------------------------------------
      2.48353      5.11412      4.84303        -0.002926      0.009559     -0.008900
      3.21613      2.54672      4.25391        -0.000749      0.001895      0.001478
     -0.54401     -2.77764      8.32237         0.000199     -0.006216      0.011126
      0.93309      3.22443      0.31693         0.001189      0.002140     -0.000764
      0.93128     -0.20333      7.29467         0.001180      0.000339     -0.003334
      0.93688      2.63951      5.82139        -0.002609      0.001024     -0.000001
      3.41578      3.39417      1.53115         0.001978      0.004292     -0.002107
      0.74852      2.41053      3.00273        -0.001718     -0.001299      0.000500
     -2.01414      2.84446      4.62670         0.001502     -0.004911      0.004560
     -1.06674      0.15111      4.04035         0.010920     -0.001849     -0.006624
      0.27007      2.18501      8.53260        -0.002790     -0.002119      0.003257
      4.73502      0.69854      0.27339        -0.003010     -0.003595     -0.000744
      4.53431     -2.74202      7.39485         0.000020     -0.000294     -0.000721
      4.43324      0.18165      5.83149         0.001118      0.002607     -0.000124
      7.00744      0.83343      1.34622         0.001134      0.000500     -0.000793
      4.24507     -0.05832      2.92897        -0.001276      0.000029      0.001142
      1.62092      0.27928      4.53731         0.000467      0.001387      0.004238
     -0.39279      5.11453      4.25248         0.007328      0.005400     -0.004871
      3.93005     -0.56272      8.49708         0.000793      0.003376     -0.003079
      5.34661      5.63111      0.44899        -0.003353      0.003244      0.002337
     -2.61662      2.32581      7.33738        -0.002289     -0.000655     -0.002793
     -2.66917      5.25488      5.82684         0.003492     -0.000786      0.000040
     -0.16210      5.88470      1.54446        -0.005210      0.003512     -0.000294
     -2.90961      4.95451      3.08648         0.005900     -0.000920     -0.001824
      6.17130      1.22704      0.10716         0.000979      0.002663     -0.000842
     -1.14554      6.38750      0.17825         0.008569     -0.004995     -0.002339
      1.36803     -2.50162      7.25768         0.004025      0.001092     -0.000286
      2.93623      4.45098      3.12473         0.001715      0.000853      0.003106
      0.54206      4.92861      5.90851         0.002129     -0.000034      0.002187
      1.21977      1.31042      1.42712        -0.000011      0.002715      0.002050
     -1.66841     -2.48376      6.60271         0.000966      0.003295      0.001690
     -2.33481      0.11382      7.23316         0.000074     -0.001623     -0.000977
      2.15757      2.55097      7.36927        -0.003369     -0.001960     -0.006845
     -1.54096      2.01486      2.97162         0.000470     -0.001066     -0.000969
      4.20332      2.40335      5.89480         0.000741     -0.002481      0.001345
      2.01678      6.34431      1.64096        -0.001904      0.000785     -0.001614
     -0.88391      2.47707      6.54342         0.006005      0.003086      0.004227
      3.83616      1.63018      2.17556         0.007521      0.001975      0.003244
      0.28810      4.19190      2.31418        -0.009871     -0.001714     -0.002542
      2.07714     -0.56775      2.87287         0.000571     -0.003541      0.001257
     -0.25250     -0.08998      5.72907         0.005926      0.001961      0.000720
      5.72990      3.75597      1.51621        -0.001959      0.001889      0.003418
      2.71916     -0.01014      6.60993        -0.000287      0.003245      0.000910
     -0.54857     -0.82932      2.15698        -0.005522     -0.004249      0.008191
      2.51071      3.82039      0.15018        -0.004331     -0.005610     -0.000584
      1.63064      1.96746      4.40429         0.001260      0.000381     -0.003065
     -1.97999      4.53547      4.45010        -0.015170     -0.004809     -0.006812
      5.31349     -0.62074      4.37360        -0.009814     -0.008516      0.002825
 -----------------------------------------------------------------------------------
    total drift:                                0.016570     -0.010329     -0.019722
```

The levels, in eV, are:

```
on the mesh  k = 0.0000 0.0000 0.0000  highest filled 5.5413  lowest empty 6.0603
at an edge   k = 0.0000 0.0000 0.0000  highest filled 5.5412  lowest empty 6.0603
```

The gap is 6.0603 − 5.5413 = 0.5190 eV.

At a target of 10.00 GPa the points were:

```
point 1
DAV:  19    -0.498345804337E+03    0.11441E-05   -0.65956E-06  4432   0.282E-02
   1 F= -.49834580E+03 E0= -.49834580E+03  d E =-.177674E-15
  in kB      82.87073    83.51379    81.28596     3.70105     1.11645     0.59711
  largest force 244.4 meV/Å
point 2
DAV:  16    -0.498309246279E+03    0.33901E-06   -0.14292E-05  4728   0.404E-02
   1 F= -.49830925E+03 E0= -.49830925E+03  d E =-.347379E-27
  in kB      88.64610    89.35750    90.04594     0.83420    -1.04670     1.80846
  largest force 258.6 meV/Å
point 3
DAV:  14    -0.498311789081E+03    0.16731E-06   -0.12219E-05  4442   0.270E-02
   1 F= -.49831179E+03 E0= -.49831179E+03  d E =-.111046E-30
  in kB      92.39065    93.86669    93.64519     0.54129    -0.69007     0.51321
  largest force 165.5 meV/Å
point 4
DAV:  13    -0.498338984145E+03   -0.78588E-06   -0.13565E-05  4568   0.261E-02
   1 F= -.49833898E+03 E0= -.49833898E+03  d E =-.337548E-29
  in kB      93.10319    93.69506    93.31666     0.10607    -0.39351     0.25683
  largest force 57.5 meV/Å
point 5
DAV:  13    -0.498360607144E+03   -0.46014E-06   -0.79744E-06  3954   0.245E-02
   1 F= -.49836061E+03 E0= -.49836061E+03  d E =-.673454E-28
  in kB      91.20657    91.64578    91.56448    -0.17396    -0.16821     0.26776
  largest force 37.3 meV/Å
point 6
DAV:  11    -0.498370350436E+03   -0.33258E-06   -0.13460E-05  4688   0.424E-02
   1 F= -.49837035E+03 E0= -.49837035E+03  d E =-.736438E-27
  in kB      90.93386    91.02278    91.32333    -0.10506    -0.21481     0.12170
  largest force 19.8 meV/Å
point 7
DAV:  10    -0.498363909186E+03    0.14211E-05   -0.12847E-05  5296   0.347E-02
   1 F= -.49836391E+03 E0= -.49836391E+03  d E =-.558788E-26
  in kB      91.73745    91.54197    91.84100    -0.03432    -0.13889     0.01659
  largest force 14.1 meV/Å
point 8
DAV:  10    -0.498362303871E+03    0.73466E-06   -0.55704E-06  3756   0.298E-02
   1 F= -.49836230E+03 E0= -.49836230E+03  d E =-.262887E-25
  in kB      91.62940    91.51823    91.68716    -0.02955    -0.07511     0.06818
  largest force 12.1 meV/Å
point 9
DAV:   8    -0.498362075126E+03   -0.99525E-06   -0.18200E-05  5080   0.191E-02
   1 F= -.49836208E+03 E0= -.49836208E+03  d E =-.100755E-24
  in kB      91.43953    91.45404    91.51801    -0.03040    -0.05702     0.01036
  largest force 7.2 meV/Å
```

The last point's cell, positions and forces are:

```
  volume of cell :      501.17
      direct lattice vectors                 reciprocal lattice vectors
     7.986691249 -0.244110281 -0.020324137     0.126842986  0.049237022  0.050998506
    -2.924788375  7.434664211  0.096633542     0.004274580  0.135508290  0.052193152
    -2.175523030 -3.208662294  8.508774962     0.000254432 -0.001421350  0.117054793

 POSITION                                       TOTAL-FORCE (eV/Angst)
 -----------------------------------------------------------------------------------
      2.38250      4.93083      4.85043        -0.002715     -0.001250     -0.003495
      3.19942      2.45798      4.23086         0.000541     -0.000127      0.001276
     -0.47457     -2.65675      8.28790         0.003345     -0.003332      0.005473
      0.82872      3.13338      0.34273         0.000990     -0.000272     -0.001049
      0.91014     -0.20832      7.28162         0.000094      0.000545     -0.001846
      0.92201      2.57152      5.80657        -0.000032      0.000606     -0.000402
      3.32123      3.29941      1.52041         0.000912      0.000180     -0.001182
      0.72694      2.33311      3.01300        -0.000605      0.000233     -0.000239
     -2.00480      2.75732      4.64170        -0.000462     -0.000950      0.001835
     -0.99284      0.16402      3.98703        -0.001308     -0.001076     -0.004063
      0.23801      2.18339      8.48825         0.000053      0.000095      0.001006
      4.63045      0.60883      0.29814         0.002055      0.000023     -0.001037
      4.51514     -2.73337      7.38426         0.000297      0.000688      0.000508
      4.38492      0.12477      5.80953        -0.000605      0.000607     -0.000483
      6.90994      0.75309      1.34140        -0.000437      0.001290     -0.000740
      4.19812     -0.10168      2.94073        -0.000974     -0.000591     -0.000615
      1.62195      0.21266      4.55680        -0.001140      0.001632      0.001012
     -0.41038      5.01761      4.22466         0.001898      0.001795      0.000737
      3.89825     -0.54789      8.45565        -0.000081     -0.001009     -0.000560
      5.14772      5.43267      0.49744         0.000129      0.000202     -0.004639
     -2.60732      2.31218      7.33616        -0.000153     -0.000973     -0.002475
     -2.68252      5.17217      5.80365         0.002146     -0.000528     -0.000504
     -0.24002      5.75886      1.53449        -0.001718     -0.000728      0.000172
     -2.93131      4.85773      3.09484        -0.000524     -0.000991      0.001174
      6.06232      1.13401      0.11507         0.000923      0.001188      0.001211
     -1.23461      6.27168      0.18886         0.002359      0.002901      0.004305
      1.39925     -2.45589      7.23494         0.000130     -0.000169      0.001266
      2.83960      4.33069      3.11590        -0.001058      0.000591     -0.000219
      0.47382      4.81069      5.90068        -0.000631      0.001377     -0.001395
      1.19099      1.25517      1.43944         0.002606      0.000073      0.000053
     -1.60103     -2.38986      6.57705        -0.002015      0.001711     -0.000354
     -2.28469      0.15240      7.19599        -0.000052     -0.000840      0.000661
      2.11500      2.48218      7.36155        -0.000242     -0.000197     -0.000124
     -1.53428      2.00229      2.95614         0.000738     -0.001123     -0.001044
      4.12165      2.29575      5.90537        -0.000963      0.001946      0.001541
      1.90321      6.17809      1.65225         0.000446      0.000008     -0.000754
     -0.88534      2.44351      6.53332         0.000577     -0.000115      0.000123
      3.77415      1.56205      2.17292         0.000386      0.000402      0.000729
      0.22714      4.08457      2.31249        -0.000635      0.000169     -0.000500
      2.06386     -0.58113      2.86680         0.001544     -0.001545      0.001617
     -0.24695     -0.08682      5.70561         0.001186      0.001481      0.000558
      5.60310      3.59600      1.53173        -0.000279     -0.000856      0.000593
      2.68703     -0.04266      6.60020        -0.000860     -0.000729      0.000818
     -0.53112     -0.80094      2.15603        -0.001403      0.003665      0.005441
      2.40358      3.71280      0.15393         0.000477     -0.002449     -0.000354
      1.61623      1.89441      4.40194        -0.000359     -0.001181     -0.001932
     -1.99222      4.44237      4.44133        -0.004711     -0.002804      0.000896
      5.27468     -0.67970      4.36576         0.000128      0.000428     -0.002998
 -----------------------------------------------------------------------------------
    total drift:                               -0.003799      0.002546      0.019116
```

The levels, in eV, are:

```
on the mesh  k = 0.0000 0.0000 0.0000  highest filled 6.0037  lowest empty 6.4933
at an edge   k = 0.0000 0.0000 0.0000  highest filled 6.0037  lowest empty 6.4933
```

The gap is 6.4933 − 6.0037 = 0.4896 eV.

Together, the points are:

| pressure (GPa) | volume (Å³/atom) | energy (meV/atom) | a, b, c (Å) | space group | gap (eV) | As–O (Å) | Cu–O (Å) | P–O (Å) | Ta–O (Å) | V–O (Å) |
| --- | --- | --- | --- | --- | --- | --- | --- | --- | --- | --- |
| 0.000 | 11.427 | 0.00 | 8.2087, 8.2639, 9.5808 | P1 | 0.579 | 1.7093 | 2.0186 | 1.5473 | 1.8792 | 1.7568 |
| 1.997 | 11.174 | 1.75 | 8.1876, 8.1566, 9.5134 | P1 | 0.549 | 1.7062 | 2.0170 | 1.5453 | 1.8775 | 1.7545 |
| 4.998 | 10.857 | 8.77 | 8.0960, 8.0902, 9.4377 | P1 | 0.519 | 1.7017 | 2.0036 | 1.5418 | 1.8747 | 1.7513 |
| 9.995 | 10.441 | 28.35 | 7.9904, 7.9899, 9.3503 | P1 | 0.490 | 1.6952 | 1.9879 | 1.5372 | 1.8709 | 1.7464 |

By 10.00 GPa the crystal's lengths have changed by -2.96% on average, and its mean bond lengths by -0.83% for As–O, -1.52% for Cu–O, -0.65% for P–O, -0.44% for Ta–O and -0.59% for V–O. The columns of bonds follow the same pairs of atoms at every pressure, those that at rest are within 1.2 times an atom's nearest distance and under 1 Å longer than the sum of the covalent radii, or else under 1.1 times that sum, counting only a cation's distances to anions. No kind of bond shortens nearly as much as the cell, so the volume is lost largely by bending or from the spaces between the polyhedra.

The Birch–Murnaghan equation of third order is P = (3K/2)(x⁷ − x⁵)[1 + (3/4)(K′ − 4)(x² − 1)], with x = (V₀/V)^(1/3). With V₀ held at 11.427 Å³/atom, a fit to 4 points gives K = 82.63 ± 0.04 GPa and K′ = 6.55 ± 0.01, where the error bars are the standard errors of the fit. It returns the pressures 0.000 1.996 4.998 9.995 GPa, and misses none by more than 0.001. A single crystal under pressure has the same stress everywhere, so K should equal Reuss's bound from the elastic tensor, which is 80.9 GPa.

The parabola through the three points nearest to zero pressure gives the gap a slope of -16.4 ± 1.3 meV/GPa. Against the logarithm of the volume the slope, which is the gap's deformation potential, is +1.41 ± 0.01 eV. The error bar is the largest change as further points join the fit.

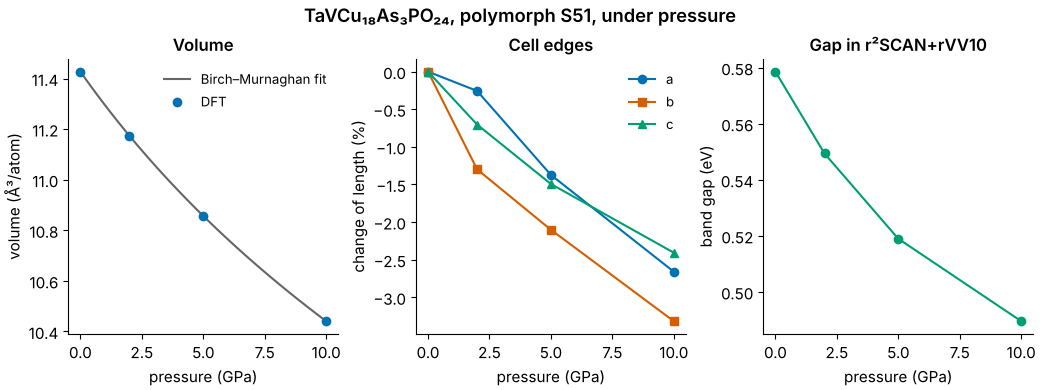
The volume of polymorph S51 against pressure (left), and the change in its cell's edges (middle) and its gap in DFT (right). That is the conventional P1 cell of these runs, whose a, b and c at rest are 8.21, 8.26 and 9.58 Å. At 10.00 GPa the volume is 8.6% smaller than at rest.

### As a strained film

The (0 0 1) planes are the lattice's most widely spaced, with the normal (0.00, 0.00, 1.00), and are the one orientation tried for a film. That plane is stretched or squeezed equally in all directions, as a substrate would hold it, with a positive misfit for a stretch, while the atoms, the thickness and the tilt of the cell's third axis relax. The cell is bulk crystal, with no surface or interface.

At a misfit of -2.0% the points were:

```
point 1
DAV:  17    -0.499202004002E+03    0.18259E-05   -0.21974E-05  6688   0.477E-02
   1 F= -.49920200E+03 E0= -.49920200E+03  d E =-.180157E-53
  in kB      69.59186    68.82656    50.03780     1.99650    -0.17889    -0.86778
  largest force 1242.2 meV/Å
point 2
DAV:  15    -0.499517951724E+03   -0.17255E-05   -0.16137E-05  4944   0.271E-02
   1 F= -.49951795E+03 E0= -.49951795E+03  d E =-.631726E-30
  in kB      32.47909    28.09635    12.42307    -1.98130     0.80162    -0.01463
  largest force 214.9 meV/Å
point 3
DAV:  16    -0.499505443798E+03    0.95162E-07   -0.19219E-05  4546   0.432E-02
   1 F= -.49950544E+03 E0= -.49950544E+03  d E =-.869421E-21
  in kB      18.08451    10.50753    -6.19158    -1.54538    -0.80044    -0.89732
  largest force 435.2 meV/Å
point 4
DAV:  15    -0.499541866486E+03    0.57719E-06   -0.10365E-05  4946   0.300E-02
   1 F= -.49954187E+03 E0= -.49954187E+03  d E =-.241911E-25
  in kB      25.11170    20.11561     4.09294    -2.63532     0.81360     0.12392
  largest force 42.8 meV/Å
point 5
DAV:  12    -0.499558176488E+03    0.90914E-06   -0.16021E-05  5512   0.456E-02
   1 F= -.49955818E+03 E0= -.49955818E+03  d E =-.123578E-21
  in kB      18.85762    14.29985    -5.39179    -2.13216     0.13014    -0.11384
  largest force 46.9 meV/Å
point 6
DAV:  12    -0.499559537295E+03    0.83442E-06   -0.23062E-05  5432   0.491E-02
   1 F= -.49955954E+03 E0= -.49955954E+03  d E =-.705845E-20
  in kB      17.30005    12.18282    -8.51373    -1.96256     0.21211    -0.01972
  largest force 65.1 meV/Å
point 7
DAV:  12    -0.499560459254E+03    0.12378E-05   -0.18742E-05  4928   0.457E-02
   1 F= -.49956046E+03 E0= -.49956046E+03  d E =-.361501E-18
  in kB      17.37169    12.22852    -8.39722    -1.62021     0.22819    -0.29040
  largest force 32.0 meV/Å
point 8
DAV:  12    -0.499560285827E+03    0.63487E-06   -0.71685E-06  3996   0.298E-02
   1 F= -.49956029E+03 E0= -.49956029E+03  d E =-.279499E-19
  in kB      17.75069    13.03964    -7.67870    -1.57411    -0.00267    -0.33059
  largest force 41.7 meV/Å
point 9
DAV:  11    -0.499560471309E+03   -0.50855E-06   -0.17669E-05  5992   0.436E-02
   1 F= -.49956047E+03 E0= -.49956047E+03  d E =-.194553E-19
  in kB      18.15268    13.09845    -7.37015    -1.62987     0.01508    -0.20859
  largest force 42.3 meV/Å
point 10
DAV:  12    -0.499560410653E+03    0.89070E-06   -0.11260E-05  4776   0.426E-02
   1 F= -.49956041E+03 E0= -.49956041E+03  d E =-.288438E-18
  in kB      16.89113    11.26716    -8.87245    -1.65054     0.14902     0.07216
  largest force 44.8 meV/Å
point 11
DAV:  11    -0.499561021919E+03    0.90437E-06   -0.21813E-05  5956   0.494E-02
   1 F= -.49956102E+03 E0= -.49956102E+03  d E =-.201120E-18
  in kB      17.69821    12.23223    -7.80027    -1.50631     0.04504    -0.18732
  largest force 23.0 meV/Å
point 12
DAV:  12    -0.499560499828E+03    0.30062E-06   -0.92956E-06  4112   0.286E-02
   1 F= -.49956050E+03 E0= -.49956050E+03  d E =-.363761E-19
  in kB      17.96102    12.83394    -7.39204    -1.51467     0.04077    -0.33727
  largest force 37.8 meV/Å
point 13
DAV:  11    -0.499561398661E+03    0.13410E-07   -0.11334E-05  4736   0.360E-02
   1 F= -.49956140E+03 E0= -.49956140E+03  d E =-.236882E-18
  in kB      17.80167    12.19819    -7.77182    -1.53768    -0.01476    -0.07885
  largest force 19.0 meV/Å
```

The last point's cell, positions and forces are:

```
  volume of cell :      536.55
      direct lattice vectors                 reciprocal lattice vectors
     8.044480165 -0.007648269 -0.015791717     0.124449234  0.044102328  0.050158246
    -2.718666105  7.628650763  0.037773591     0.000226520  0.130908074  0.051990216
    -2.292814332 -3.465478297  8.735844711     0.000223986 -0.000486320  0.114336765

 POSITION                                       TOTAL-FORCE (eV/Angst)
 -----------------------------------------------------------------------------------
      2.48657      5.25458      4.78633         0.004055     -0.002423      0.005737
      3.24179      2.61714      4.38056         0.002402     -0.001612     -0.001942
     -0.51548     -2.93161      8.61766        -0.009139     -0.000734     -0.002234
      0.99540      3.27975      0.27321         0.001148     -0.004763     -0.001225
      0.94704     -0.24507      7.42471         0.002277      0.002702      0.000011
      0.97519      2.66111      5.95029         0.001095      0.001687     -0.000074
      3.46020      3.46341      1.51624        -0.000519     -0.001458     -0.000553
      0.79501      2.45939      3.08005         0.001425      0.001468      0.000577
     -1.93553      2.81233      4.67060         0.005717      0.002312      0.001268
     -1.05336      0.04514      4.10807         0.001046      0.000984      0.002981
      0.32034      2.11959      8.71731        -0.001739      0.000783     -0.000914
      4.75617      0.80324      0.22822        -0.000882      0.000596     -0.000971
      4.53615     -2.71059      7.55942        -0.001349      0.000595     -0.001262
      4.43701      0.23289      5.97454         0.002205     -0.000225     -0.000317
      7.00074      0.96763      1.35113        -0.003018     -0.002563      0.002441
      4.23434      0.01699      2.97061        -0.000885     -0.000377     -0.001892
      1.63838      0.32319      4.61658        -0.001653      0.000765      0.000425
     -0.35398      5.13804      4.36613        -0.000647      0.005208      0.000722
      3.90013     -0.56078      8.70781        -0.000710      0.001839     -0.000284
      5.41762      5.84831      0.44063        -0.001221      0.002436     -0.002129
     -2.55008      2.26247      7.47931         0.001970     -0.000048     -0.002458
     -2.61391      5.19408      5.93512        -0.002012      0.002638     -0.003199
     -0.06347      5.92518      1.56802        -0.000116     -0.000580      0.003274
     -2.82131      4.94124      3.12930        -0.001374      0.000358     -0.000704
      6.18162      1.36948      0.09817        -0.000921      0.001425      0.000457
     -1.00767      6.44334      0.17158         0.003070     -0.018398      0.003718
      1.32093     -2.58421      7.42426         0.000372     -0.000035      0.001638
      2.97339      4.51917      3.11144        -0.000673     -0.000524     -0.001108
      0.65232      4.99178      6.00114        -0.000657      0.001816      0.000341
      1.26416      1.35765      1.49651        -0.000244      0.001562     -0.000381
     -1.68337     -2.56155      6.77006        -0.002435     -0.004167      0.000501
     -2.29039      0.01934      7.37332         0.000923     -0.001735     -0.001686
      2.18066      2.56964      7.54079         0.001127      0.000492      0.001187
     -1.49965      1.97743      2.99334         0.001158      0.001344      0.000149
      4.22646      2.48851      6.03688         0.000146     -0.001496      0.001177
      2.13099      6.47483      1.61251        -0.002323     -0.000502      0.000216
     -0.83651      2.44938      6.66182         0.000488      0.002079      0.000002
      3.84951      1.70171      2.19371        -0.000901      0.000060      0.000120
      0.35741      4.23841      2.36393        -0.000704      0.000897      0.000677
      2.04139     -0.58625      2.96579         0.000985     -0.000069     -0.000410
     -0.21589     -0.12862      5.81586         0.000238      0.000390     -0.001766
      5.77212      3.90542      1.55278        -0.000765     -0.001130     -0.000347
      2.73282      0.00393      6.76248         0.000333      0.003857      0.001195
     -0.55481     -0.86677      2.20387         0.003611      0.002556     -0.000212
      2.56601      3.89431      0.11555         0.000439      0.000671      0.001874
      1.66328      2.01635      4.50514         0.000748      0.000751     -0.001417
     -1.92551      4.50863      4.51957        -0.000639     -0.000638     -0.000408
      5.25355     -0.54017      4.45766        -0.001450      0.001204     -0.002790
 -----------------------------------------------------------------------------------
    total drift:                               -0.002547     -0.006908      0.004741
```

The levels, in eV, are:

```
on the mesh  k = 0.0000 0.0000 0.0000  highest filled 5.1878  lowest empty 5.7347
at an edge   k = 0.0000 0.0000 0.0000  highest filled 5.1878  lowest empty 5.7347
```

The gap is 5.7347 − 5.1878 = 0.5469 eV.

At a misfit of +2.0% the points were:

```
point 1
DAV:  20    -0.499571010873E+03    0.12250E-05   -0.35590E-06  3480   0.179E-02
   1 F= -.49957101E+03 E0= -.49957101E+03  d E =-.114451E-30
  in kB     -28.30414   -22.47331    -3.58815     2.93064     0.64779     0.03962
  largest force 165.9 meV/Å
point 2
DAV:  16    -0.499573188090E+03   -0.42163E-06   -0.15049E-05  4872   0.299E-02
   1 F= -.49957319E+03 E0= -.49957319E+03  d E =-.245792E-34
  in kB     -32.01344   -25.60272    -9.67739     2.71740     0.13802     0.29655
  largest force 124.2 meV/Å
point 3
DAV:  15    -0.499585984151E+03    0.82218E-06   -0.12393E-05  4576   0.345E-02
   1 F= -.49958598E+03 E0= -.49958598E+03  d E =-.157600E-25
  in kB     -31.13753   -25.16179    -8.73946     2.67063    -0.07111     0.13895
  largest force 53.3 meV/Å
point 4
DAV:  12    -0.499586956409E+03   -0.73115E-06   -0.17850E-05  4944   0.354E-02
   1 F= -.49958696E+03 E0= -.49958696E+03  d E =-.181003E-26
  in kB     -30.64740   -24.94528    -7.89198     2.62492    -0.07746     0.05713
  largest force 29.9 meV/Å
point 5
DAV:   9    -0.499587318917E+03    0.11699E-05   -0.14338E-05  6096   0.456E-02
   1 F= -.49958732E+03 E0= -.49958732E+03  d E =-.967290E-26
  in kB     -31.04347   -25.31338    -8.00467     2.68895    -0.06586     0.04751
  largest force 22.7 meV/Å
point 6
DAV:   9    -0.499587366851E+03    0.49389E-07   -0.10367E-05  4772   0.364E-02
   1 F= -.49958737E+03 E0= -.49958737E+03  d E =-.190206E-25
  in kB     -30.00370   -24.29969    -6.74311     2.67437    -0.09832     0.02449
  largest force 6.9 meV/Å
point 7
DAV:   8    -0.499587271554E+03   -0.78950E-06   -0.22079E-05  5972   0.441E-02
   1 F= -.49958727E+03 E0= -.49958727E+03  d E =-.196381E-25
  in kB     -30.87949   -25.16385    -7.81632     2.65962    -0.11949     0.02829
  largest force 6.3 meV/Å
point 8
DAV:  14    -0.499573687022E+03    0.65341E-06   -0.15355E-05  4888   0.280E-02
   1 F= -.49957369E+03 E0= -.49957369E+03  d E =-.850626E-24
  in kB     -30.98684   -25.09332   -10.66053     2.55855    -0.30403    -0.42429
  largest force 59.8 meV/Å
point 9
DAV:  14    -0.499587486508E+03    0.19320E-06   -0.81236E-06  4336   0.216E-02
   1 F= -.49958749E+03 E0= -.49958749E+03  d E =-.261662E-25
  in kB     -30.76335   -24.98221    -7.93002     2.66171    -0.12628     0.02222
  largest force 7.7 meV/Å
```

The last point's cell, positions and forces are:

```
  volume of cell :      561.15
      direct lattice vectors                 reciprocal lattice vectors
     8.372818387 -0.007990953 -0.003743588     0.119498070  0.042659648  0.052020622
    -2.829666948  7.940014946 -0.011120725     0.000144739  0.126072413  0.054608427
    -2.372982017 -3.657611607  8.450479366     0.000053128  0.000184808  0.118431391

 POSITION                                       TOTAL-FORCE (eV/Angst)
 -----------------------------------------------------------------------------------
      2.53990      5.50889      4.54822         0.003983     -0.000885      0.000753
      3.31991      2.70409      4.24816         0.001504     -0.002306     -0.002347
     -0.50352     -3.16469      8.37697        -0.004015     -0.002995      0.000422
      1.08728      3.42032      0.20556         0.000802      0.002124      0.001729
      1.02214     -0.27533      7.10648         0.001373     -0.002136     -0.000895
      1.00837      2.73534      5.78841        -0.000643      0.003029     -0.001698
      3.56813      3.54334      1.45166         0.003959     -0.001155      0.000581
      0.85139      2.57849      2.95733        -0.000472      0.001914     -0.002414
     -1.98524      2.91368      4.54390        -0.000372      0.004639      0.000179
     -1.08989     -0.07685      3.88883        -0.000219      0.003888     -0.003299
      0.34042      2.07123      8.41022         0.000764      0.001540     -0.001606
      5.03967      0.87570      0.19917        -0.005053      0.001298      0.000892
      4.75133     -2.79953      7.24788         0.000411     -0.003245     -0.001192
      4.65242      0.20729      5.75847        -0.001652     -0.002362      0.000120
      7.29745      1.08910      1.30439        -0.000591     -0.002338      0.002461
      4.44280      0.01911      2.84115        -0.002322      0.001201     -0.000122
      1.70348      0.39816      4.45863        -0.002381      0.000877     -0.001904
     -0.46031      5.27885      4.18800         0.003236      0.000679      0.001889
      4.05522     -0.64742      8.37278         0.002997      0.001839      0.001938
      5.64862      6.17517      0.45665        -0.002199     -0.004973      0.000705
     -2.66813      2.31904      7.20748        -0.000419     -0.002501     -0.000311
     -2.72833      5.31740      5.76431        -0.002271      0.005973     -0.001474
     -0.09496      6.13818      1.52180         0.000975     -0.002666      0.001770
     -2.96517      5.02306      3.00631         0.005400      0.004779     -0.002668
      6.46071      1.46845      0.06603         0.000660      0.000784      0.000282
     -1.06377      6.70929      0.16430         0.001358     -0.001259      0.000277
      1.40670     -2.73102      7.22203         0.000577      0.000987     -0.001502
      3.08556      4.66751      2.97248        -0.000133      0.001252     -0.002012
      0.67347      5.16164      5.71670        -0.000979      0.001501      0.000419
      1.32466      1.40496      1.45610         0.001069      0.000361      0.000400
     -1.73693     -2.72271      6.56854         0.001138     -0.002012      0.002910
     -2.36346      0.00503      7.09575        -0.000228      0.000573      0.001601
      2.26763      2.64829      7.31816        -0.000085     -0.001326      0.000122
     -1.53740      2.06517      2.90593         0.000931      0.000852     -0.000157
      4.38839      2.52128      5.82988        -0.001053     -0.001877      0.001697
      2.20035      6.73268      1.48894         0.000491     -0.000319      0.000130
     -0.87695      2.50884      6.46200         0.000517     -0.002917     -0.000535
      3.99393      1.73989      2.10323        -0.001255     -0.000177     -0.000460
      0.38126      4.40912      2.26467         0.002244     -0.006715     -0.001875
      2.15475     -0.62239      2.91176        -0.002315      0.000464      0.000959
     -0.19124     -0.18997      5.55303        -0.001047      0.000167      0.000593
      5.97554      4.01260      1.46902         0.001065      0.002055      0.001039
      2.87651     -0.00678      6.49645         0.000704     -0.000648      0.001046
     -0.48602     -0.89529      2.15278        -0.002656      0.002983     -0.000672
      2.67193      4.02538      0.06978        -0.000235     -0.000607     -0.000617
      1.73208      2.10337      4.36105        -0.000946     -0.002840      0.001119
     -2.02586      4.61787      4.36391        -0.002815      0.000632      0.000938
      5.50693     -0.59707      4.27573         0.000196      0.001869      0.000789
 -----------------------------------------------------------------------------------
    total drift:                               -0.000248      0.004380     -0.000023
```

The levels, in eV, are:

```
on the mesh  k = 0.0000 0.0000 0.0000  highest filled 4.6865  lowest empty 5.3089
at an edge   k = 0.0000 0.0000 0.0000  highest filled 4.6864  lowest empty 5.3090
```

The gap is 5.3089 − 4.6865 = 0.6224 eV.

The stress that the unstrained cell keeps does work on any strain, which would favour one sign. So the strain energy is the energy less V₀ σ₀:ε, where ε is the whole strain of the relaxed cell. Together, the points are:

| misfit (%) | energy (meV/atom) | strain energy (meV/atom) | from the elastic tensor (meV/atom) | mean tension in the plane (GPa) | strain along the normal (%) | space group | gap (eV) |
| --- | --- | --- | --- | --- | --- | --- | --- |
| -2.0 | 3.37 | 3.17 | 3.07 | -2.285 | 1.85 | P1 | 0.547 |
| 0.0 | 0.00 | 0.00 | 0.00 | 0.000 | 0.00 | P1 | 0.579 |
| 2.0 | 2.82 | 3.03 | 3.07 | 2.042 | -1.67 | P1 | 0.622 |

The elastic tensor gives this plane a biaxial modulus M of 107.5 GPa, an energy of M e² per volume, and a strain along the normal of -0.88 e. The strain energies depart from that as the response stops being linear.

A strain can split a band edge or change which band it is, so the gap's slope is given for each side, from the unstrained point and the nearest other. For each 1% by which the misfit rises it is +16 meV when squeezed and +22 meV when stretched.

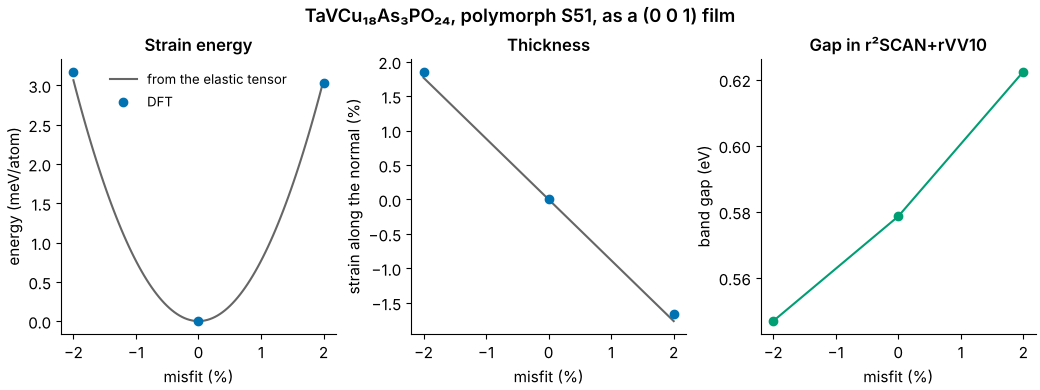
The strain energy of polymorph S51 when its (0 0 1) plane is stretched or squeezed equally in all directions (left), and its strain along the normal (middle) and its gap in DFT (right). The grey lines are what the elastic tensor predicts.

The gap's slope and its deformation potential come from the same points, yet the deformation potential has a far tighter error bar. That one is probably small by chance.

### How far to trust it

The error bars are those of the fits, and leave out the functional's error and the effect of temperature. These runs follow this polymorph alone, in its own cell and symmetry, so they would miss most transitions. These gaps are those of r²SCAN+rVV10, which are usually too small, so their changes mean more than their sizes.

## Ideal strength of TaVCu18As3PO24, polymorph S51

The ideal strength is the highest stress that a perfect crystal bears before it gives way. A real one fails at its flaws far sooner, but the ideal strength sets the limit, and shows which bonds go first and whether shear or tension is the easier way to fail.

The settings and the unstrained structure are those of the elastic constants: VASP with plane waves up to 600 eV and r²SCAN+rVV10, in a cell of 48 atoms with a 3×3×2 k-mesh. There is no spin polarisation or spin–orbit coupling. A load is applied in steps, each to the last one's relaxed cell. One strain is imposed, and the other five and the atoms relax until those stresses match the unstrained cell's, to forces under 10 meV/Å, or 20 after eight points. A relaxation starts from a guess in the open learned potential PET-OMat, where that stays near the start. That guess could break a bond too soon, so where the stress falls by over 3% straight after its highest, the step is done again without it. A load ends once its stress has fallen by about 2% from its highest, or after twelve steps, or at a step that doesn't settle. So only the first peak is found, which may be a slip or a change of structure rather than a fracture. The first pull is across the most widely spaced planes. The shear slides the most widely spaced planes along their shortest repeat, in one sense only. The cell keeps whatever symmetry the load leaves it, so a weaker way of failing that breaks that symmetry, or needs a larger cell, would be missed. The numbers of k-points and of points in the Fourier grids stay as they were, so along a stretch the k-mesh gets finer and the grids coarser.

For each point the listings have VASP's last cycle, its energy in eV and its stress, and then the largest force. The stress is in kbar, in the order xx, yy, zz, xy, yz, zx, and is positive in compression. In the tables it is multiplied by −0.1 and resolved on the load. It is the true stress, and the strain is the engineering one. Normal stresses first have the finite basis's offset taken off, which is 0.893 GPa, with tension positive, times the unstrained volume over the cell's own. The unstrained cell keeps a stress of -0.126 -0.129 -0.131 0.008 0.000 -0.002 GPa, with tension positive and in the order xx, yy, zz, yz, xz, xy. Indices are the conventional cell's, and Cartesian directions refer to the frame that has x along a and y in the plane of a and b. The unstrained cell's last point was:

```
DAV:  14    -0.499723048369E+03   -0.31941E-08   -0.23109E-08  2678   0.138E-03
   1 F= -.49972305E+03 E0= -.49972305E+03  d E =-.426343E-33
  in kB      -7.66716    -7.63589    -7.61245     0.02200    -0.07809    -0.00050
```

Gaps are followed on the k-mesh alone, whose points are in the calculated cell's reciprocal vectors, so the true one may be smaller.

The levels, in eV, are:

```
on the mesh  k = 0.0000 0.0000 0.0000  highest filled 4.9460  lowest empty 5.5246
```

The gap is 5.5246 − 4.9460 = 0.5786 eV.

### The pull across (0 0 1)

In Cartesian axes the pull is along (0.00, 0.00, 1.00). Each step adds a strain of 4% to the last cell.

Step 1:

```
point 1
DAV:  31    -0.498949146959E+03   -0.36957E-06   -0.12004E-05  5024   0.187E-02
   1 F= -.49894915E+03 E0= -.49894915E+03  d E =-.105317E-23
  in kB     -57.91323   -49.26175  -117.72942    10.88914    -5.00216    -1.56399
  largest force 1014.7 meV/Å
point 2
DAV:  16    -0.499352169508E+03   -0.31410E-07   -0.94807E-06  4192   0.273E-02
   1 F= -.49935217E+03 E0= -.49935217E+03  d E =-.226591E-12
  in kB     -27.18506   -25.11356   -74.83793     2.96189    -2.61360    -0.85799
  largest force 102.9 meV/Å
point 3
DAV:  16    -0.499425654778E+03    0.67397E-06   -0.80694E-06  4040   0.243E-02
   1 F= -.49942565E+03 E0= -.49942565E+03  d E =-.120070E-15
  in kB      -5.55155    -6.31503   -48.63776    -0.58078     0.15769    -0.31496
  largest force 79.5 meV/Å
point 4
DAV:  13    -0.499428798764E+03   -0.11627E-05   -0.19401E-05  5292   0.261E-02
   1 F= -.49942880E+03 E0= -.49942880E+03  d E =-.165776E-14
  in kB      -6.76652    -6.61215   -49.50691     0.04406     0.15648     0.14234
  largest force 30.1 meV/Å
point 5
DAV:  12    -0.499430481526E+03    0.96237E-06   -0.14621E-05  4968   0.444E-02
   1 F= -.49943048E+03 E0= -.49943048E+03  d E =-.143757E-11
  in kB      -8.29506    -8.18596   -50.64658     0.26303    -0.07013     0.00113
  largest force 24.2 meV/Å
point 6
DAV:  11    -0.499430965728E+03   -0.50951E-06   -0.14677E-05  5056   0.392E-02
   1 F= -.49943097E+03 E0= -.49943097E+03  d E =-.665950E-25
  in kB      -8.37471    -8.36792   -50.55889    -0.01043     0.04297    -0.16637
  largest force 21.9 meV/Å
point 7
DAV:  11    -0.499431378071E+03    0.33851E-06   -0.10127E-05  4480   0.318E-02
   1 F= -.49943138E+03 E0= -.49943138E+03  d E =-.356137E-26
  in kB      -7.53285    -7.49660   -49.67727    -0.11367     0.05693     0.08414
  largest force 12.7 meV/Å
point 8
DAV:  10    -0.499431895101E+03    0.18125E-05   -0.99312E-06  4882   0.401E-02
   1 F= -.49943190E+03 E0= -.49943190E+03  d E =-.378307E-27
  in kB      -6.97062    -6.93588   -49.00042    -0.00608     0.03598     0.09854
  largest force 8.5 meV/Å
point 9
DAV:  12    -0.499433398467E+03    0.64122E-06   -0.20306E-05  4968   0.471E-02
   1 F= -.49943340E+03 E0= -.49943340E+03  d E =-.411333E-29
  in kB      -7.29136    -7.15581   -48.82085     0.20289    -0.12165     0.04799
  largest force 27.4 meV/Å
point 10
DAV:  10    -0.499433325197E+03   -0.58698E-06   -0.13700E-05  5074   0.243E-02
   1 F= -.49943333E+03 E0= -.49943333E+03  d E =-.111384E-30
  in kB      -7.65637    -7.67680   -49.33729     0.10049    -0.00620     0.08542
  largest force 15.7 meV/Å
```

The last point's cell, positions and forces are:

```
  volume of cell :      550.25
      direct lattice vectors                 reciprocal lattice vectors
     8.073666581  0.028263990 -0.047240287     0.123997641  0.043702889  0.049763283
    -2.694510744  7.622559104  0.019796109    -0.000157891  0.131000253  0.051393283
    -2.351194157 -3.510862351  8.941881082     0.000655434 -0.000059133  0.111982416

 POSITION                                       TOTAL-FORCE (eV/Angst)
 -----------------------------------------------------------------------------------
      2.47219      5.28044      4.78137         0.001851     -0.001758      0.003048
      3.23470      2.61308      4.49868        -0.000491      0.002009     -0.004579
     -0.55671     -2.98740      8.86296        -0.002685      0.001648     -0.003879
      1.03643      3.28347      0.22419         0.002137     -0.004218      0.003615
      0.93755     -0.25543      7.58237         0.000384      0.001904      0.005388
      0.95269      2.62980      6.05437        -0.000302     -0.001633     -0.005339
      3.47990      3.46624      1.51040        -0.000384     -0.000717      0.000344
      0.81130      2.47030      3.14005         0.000279      0.000324      0.000678
     -1.95301      2.79742      4.71880        -0.001811     -0.000962     -0.000858
     -1.11307      0.03174      4.27244        -0.002216      0.004192      0.003834
      0.30895      2.08543      8.91374        -0.000850      0.001574     -0.000428
      4.78785      0.82896      0.16519        -0.003413     -0.003386      0.000103
      4.52845     -2.70253      7.72211         0.000099     -0.001768     -0.001942
      4.42482      0.20624      6.10059        -0.000729      0.000221      0.002027
      7.01288      0.96116      1.34004         0.003703     -0.010423      0.011071
      4.25335      0.03769      2.99404        -0.003126      0.000712     -0.002901
      1.61924      0.31827      4.67025        -0.000032     -0.001337     -0.000204
     -0.37107      5.12558      4.49067         0.003920      0.002902      0.000669
      6.23854      2.93100     -0.01800         0.000021      0.000314      0.002353
      5.49117      5.87408      0.35273         0.001842     -0.005874     -0.004452
     -2.56689      2.24354      7.63389         0.000030     -0.000267     -0.001230
     -2.64627      5.14118      6.05091         0.001093      0.001822     -0.001330
     -0.05712      5.91014      1.58827         0.000985     -0.000963     -0.001230
     -2.81112      4.94932      3.18773        -0.001565      0.010897     -0.002761
      6.21766      1.39326      0.07103        -0.002693      0.000140     -0.003106
     -0.96066      6.42619      0.15406        -0.002174     -0.000846     -0.010889
      1.28515     -2.61707      7.56168        -0.000862     -0.000478      0.000226
      2.98743      4.51654      3.12007         0.000229     -0.000598      0.002549
      0.66782      4.98253      6.12011        -0.001023      0.000835     -0.000769
      1.27549      1.37466      1.53308        -0.000820     -0.000917      0.000727
     -1.72009     -2.59774      6.95367        -0.000431      0.000619      0.000299
     -2.32338     -0.02726      7.53595         0.002205     -0.000809     -0.003314
      2.15808      2.54516      7.66906         0.004641      0.000593      0.002941
     -1.49899      1.94094      3.04182        -0.000740      0.000962     -0.000003
      4.22389      2.49742      6.15800        -0.000310     -0.000417      0.005794
      2.16768      6.49073      1.60245         0.000282     -0.000251      0.000166
     -0.86584      2.42088      6.77237         0.001440      0.000714      0.000288
      3.86321      1.70882      2.19558         0.000107      0.001634     -0.000297
      0.36893      4.24480      2.42200        -0.000330     -0.001925      0.000346
      2.02279     -0.59607      3.01766        -0.000019      0.000049     -0.001176
     -0.23155     -0.14095      5.96215        -0.004704      0.000617      0.001281
      5.81323      3.93061      1.57438         0.000206      0.000607     -0.000210
      2.72453     -0.00907      6.91020        -0.001091      0.002131      0.000868
     -3.27489      6.73138      2.25745         0.001696      0.003185     -0.003578
      2.60638      3.90389      0.08698         0.001934      0.000379     -0.002707
      1.65317      2.01357      4.59003        -0.001255      0.000504      0.001660
     -1.94647      4.49648      4.60725        -0.000373      0.000721      0.002075
      5.21411     -0.50557      4.53190         0.005341     -0.002659      0.004830
 -----------------------------------------------------------------------------------
    total drift:                               -0.001500      0.007154      0.029948
```

The levels, in eV, are:

```
on the mesh  k = 0.0000 0.0000 0.0000  highest filled 4.8622  lowest empty 5.4194
```

The gap is 5.4194 − 4.8622 = 0.5572 eV.

Step 2:

```
point 1
DAV:  18    -0.498593289506E+03   -0.10781E-06   -0.62683E-06  4544   0.242E-02
   1 F= -.49859329E+03 E0= -.49859329E+03  d E =-.203490E-43
  in kB      -4.09704    -5.84388   -74.44256    -2.49918     0.18744     0.30008
  largest force 218.6 meV/Å
point 2
DAV:  15    -0.498624913967E+03   -0.10320E-05   -0.18017E-05  5186   0.310E-02
   1 F= -.49862491E+03 E0= -.49862491E+03  d E =-.171317E-37
  in kB      -8.59315    -9.34191   -84.02335    -0.45666     0.39267     0.09909
  largest force 147.1 meV/Å
point 3
DAV:  13    -0.498631364769E+03   -0.56789E-07   -0.79626E-06  4114   0.195E-02
   1 F= -.49863136E+03 E0= -.49863136E+03  d E =-.149991E-39
  in kB      -7.38237    -7.66890   -82.89376     0.07018    -0.24497    -0.11223
  largest force 61.2 meV/Å
point 4
DAV:  14    -0.498629153181E+03   -0.34906E-06   -0.11184E-05  5128   0.202E-02
   1 F= -.49862915E+03 E0= -.49862915E+03  d E =-.517902E-40
  in kB      -7.04009    -6.80000   -81.43050    -0.19348    -0.20439     0.10583
  largest force 99.8 meV/Å
point 5
DAV:  13    -0.498633111198E+03    0.51626E-06   -0.57562E-06  3938   0.239E-02
   1 F= -.49863311E+03 E0= -.49863311E+03  d E =-.226948E-39
  in kB      -7.54627    -7.65166   -82.82432    -0.07644    -0.20014    -0.03263
  largest force 16.1 meV/Å
point 6
DAV:  11    -0.498633175384E+03    0.30558E-06   -0.23164E-05  6992   0.453E-02
   1 F= -.49863318E+03 E0= -.49863318E+03  d E =-.200512E-40
  in kB      -7.75609    -7.65848   -82.89602     0.03039    -0.12164     0.02178
  largest force 25.3 meV/Å
point 7
DAV:  10    -0.498633457661E+03    0.10476E-05   -0.61665E-06  4044   0.332E-02
   1 F= -.49863346E+03 E0= -.49863346E+03  d E =-.135856E-39
  in kB      -7.83695    -7.81488   -83.03747    -0.00717    -0.11270    -0.03005
  largest force 7.1 meV/Å
```

The last point's cell, positions and forces are:

```
  volume of cell :      554.23
      direct lattice vectors                 reciprocal lattice vectors
     7.928715591  0.096932089 -0.114836599     0.126303475  0.043440452  0.049070616
    -2.580893877  7.496418190  0.006685724    -0.000902055  0.133041869  0.050017943
    -2.414025193 -3.525842075  9.334790912     0.001554431  0.000439118  0.107693970

 POSITION                                       TOTAL-FORCE (eV/Angst)
 -----------------------------------------------------------------------------------
      2.46391      5.22837      4.86498         0.002252      0.000036     -0.001197
      3.17878      2.56086      4.67685         0.000386     -0.000499     -0.000092
     -0.67192     -2.99719      9.25859         0.004107      0.001405     -0.002554
      1.03327      3.24615      0.19678         0.000087     -0.000135      0.000984
      0.85571     -0.29001      7.94331        -0.001642     -0.000338      0.000796
      0.90114      2.54688      6.22265         0.000598     -0.001105      0.000057
      3.44249      3.45038      1.52834         0.000521     -0.000500      0.000015
      0.79238      2.43428      3.24684         0.000916     -0.000907     -0.001550
     -1.94037      2.74428      4.82671         0.000210      0.002187     -0.000637
     -1.19455      0.06870      4.65157        -0.001222      0.002585      0.000300
      2.65957      5.56426     -0.03624        -0.000468      0.000210     -0.000163
      4.67513      0.84834      0.09276        -0.003736     -0.001935      0.002235
      4.36927     -2.67605      8.06362        -0.001677     -0.000564      0.000642
      4.25830      0.17396      6.34598        -0.000845     -0.003496     -0.000093
      6.87482      0.94272      1.32491        -0.000036      0.001480      0.000646
      4.16293      0.06586      3.06445         0.001172     -0.000730     -0.000132
      1.56989      0.27098      4.75570         0.000071     -0.001216     -0.000862
     -0.31452      5.03320      4.70577         0.000091      0.000738      0.001133
      6.14699      2.93947     -0.00798         0.001129     -0.000308     -0.000152
      5.46584      5.80323      0.16464        -0.000503     -0.000043      0.002050
     -2.53581      2.17277      7.93025         0.001454     -0.003709      0.000476
     -2.60640      5.03391      6.25466        -0.001272     -0.000705      0.001368
     -0.02087      5.81288      1.59340         0.002909      0.001276     -0.001958
     -2.71754      4.91423      3.30777         0.003717     -0.000617      0.000546
      6.10705      1.40341      0.03348        -0.000512      0.001323     -0.000374
     -0.85886      6.30883      0.09998        -0.001935     -0.002800     -0.000509
      1.17601     -2.62141      7.82083        -0.003864     -0.000966      0.005879
      2.95103      4.46397      3.18426         0.001052     -0.000699      0.000746
      0.68615      4.89592      6.37793        -0.000942      0.000335      0.004257
      1.23660      1.38499      1.56309        -0.000007      0.001031     -0.001996
     -1.74339     -2.60344      7.29341        -0.003918     -0.000460     -0.005267
     -2.37489     -0.10743      7.88614        -0.000598     -0.000441      0.001139
      2.06133      2.47773      7.87629        -0.000322      0.000645     -0.000566
     -1.48509      1.84960      3.14879         0.002345      0.000342      0.000068
      4.13878      2.50249      6.35548         0.001851     -0.000187     -0.001683
      2.18338      6.42157      1.62722        -0.000562      0.000332     -0.001157
     -0.88446      2.35227      6.99398        -0.000624      0.000922      0.000158
      3.80004      1.71071      2.23014        -0.001680      0.000816      0.000906
      0.37356      4.19240      2.51315        -0.000561     -0.000201     -0.001701
      1.93527     -0.58545      3.05800        -0.000396      0.000981     -0.000381
     -0.28673     -0.15845      6.31159        -0.000407      0.001027      0.000483
      5.74322      3.93559      1.60789         0.001963      0.000273     -0.000871
      2.60180     -0.03975      7.20931        -0.000335     -0.000286     -0.000762
      4.75346      6.67638      2.18407         0.001778      0.000254     -0.000616
      2.59705      3.87904      0.07412        -0.001075      0.001142     -0.000251
      1.59683      1.96156      4.72686        -0.000213      0.002625     -0.000334
     -1.90178      4.43935      4.77489        -0.000322      0.001998     -0.000079
      5.00070     -0.43354      4.70066         0.001065     -0.001119      0.001053
 -----------------------------------------------------------------------------------
    total drift:                                0.001236     -0.003098     -0.035209
```

The levels, in eV, are:

```
on the mesh  k = 0.0000 0.0000 0.0000  highest filled 4.6986  lowest empty 5.2756
```

The gap is 5.2756 − 4.6986 = 0.5770 eV.

Step 3:

```
point 1
DAV:  18    -0.496904773263E+03   -0.15485E-05   -0.18939E-05  5996   0.366E-02
   1 F= -.49690477E+03 E0= -.49690477E+03  d E =-.846109E-15
  in kB     -53.32151   -47.27703  -178.88503     8.39460    -1.67607    -1.29952
  largest force 922.7 meV/Å
point 2
DAV:  16    -0.497313285128E+03    0.55636E-06   -0.57887E-06  3730   0.191E-02
   1 F= -.49731329E+03 E0= -.49731329E+03  d E =-.183407E-21
  in kB     -26.60629   -23.97350  -137.90475     3.59571    -2.65412    -2.03001
  largest force 146.3 meV/Å
point 3
DAV:  15    -0.497431440134E+03    0.36297E-06   -0.12277E-05  4624   0.247E-02
   1 F= -.49743144E+03 E0= -.49743144E+03  d E =-.128653E-41
  in kB      -8.94766    -7.93573  -112.79643     1.43494    -1.80018    -1.11549
  largest force 105.8 meV/Å
point 4
DAV:  15    -0.497459881306E+03   -0.11427E-05   -0.67820E-06  3954   0.188E-02
   1 F= -.49745988E+03 E0= -.49745988E+03  d E =-.549613E-23
  in kB      -6.57887    -5.70389  -101.03732     1.13839     0.48046     0.17596
  largest force 117.3 meV/Å
point 5
DAV:  14    -0.497466205385E+03   -0.10885E-05   -0.99765E-06  4824   0.258E-02
   1 F= -.49746621E+03 E0= -.49746621E+03  d E =-.204716E-15
  in kB      -5.30439    -5.65541   -96.13895    -0.03654     1.14869     0.91754
  largest force 96.1 meV/Å
point 6
DAV:  12    -0.497468653285E+03    0.18215E-05   -0.84617E-06  4898   0.319E-02
   1 F= -.49746865E+03 E0= -.49746865E+03  d E =-.942425E-16
  in kB      -7.37437    -7.31077   -97.06037    -0.09169     0.93238     0.51579
  largest force 52.2 meV/Å
point 7
DAV:  11    -0.497469341924E+03    0.21013E-07   -0.22251E-05  5930   0.513E-02
   1 F= -.49746934E+03 E0= -.49746934E+03  d E =-.791421E-15
  in kB      -8.51185    -8.34085   -98.95443     0.16783     0.68477     0.51761
  largest force 56.5 meV/Å
point 8
DAV:  11    -0.497469536733E+03   -0.13997E-05   -0.85119E-06  4568   0.346E-02
   1 F= -.49746954E+03 E0= -.49746954E+03  d E =-.568230E-14
  in kB      -7.55811    -7.59622   -98.47357     0.01004     0.86943     0.57883
  largest force 47.9 meV/Å
point 9
DAV:  10    -0.497469636491E+03    0.75837E-06   -0.18685E-05  5788   0.415E-02
   1 F= -.49746964E+03 E0= -.49746964E+03  d E =-.104172E-14
  in kB      -7.18698    -7.22854   -97.45640    -0.01452     0.97897     0.73071
  largest force 22.6 meV/Å
point 10
DAV:   9    -0.497470094220E+03    0.15178E-05   -0.13167E-05  5944   0.364E-02
   1 F= -.49747009E+03 E0= -.49747009E+03  d E =-.311746E-14
  in kB      -7.61400    -7.53663   -98.13895     0.01576     0.83917     0.52255
  largest force 8.2 meV/Å
```

The last point's cell, positions and forces are:

```
  volume of cell :      561.58
      direct lattice vectors                 reciprocal lattice vectors
     7.784492513  0.234771397 -0.224515916     0.128612941  0.042431278  0.049654064
    -2.404187708  7.403980235 -0.099703695    -0.002609357  0.134896389  0.050585689
    -2.556176501 -3.726402535  9.805308186     0.002918367  0.002343237  0.103636896

 POSITION                                       TOTAL-FORCE (eV/Angst)
 -----------------------------------------------------------------------------------
      2.42884      5.20262      4.69411         0.000574      0.004837      0.002700
      3.14666      2.44308      4.91262        -0.004386      0.000245     -0.006895
      1.70275      0.53240     -0.01927        -0.001421      0.000213      0.000931
      1.05362      3.25199      0.08612        -0.001118     -0.000044     -0.002418
      0.72360     -0.45540      8.30237        -0.001149     -0.000122      0.000318
      0.82657      2.38162      6.37807        -0.000421      0.000686      0.002416
      3.44749      3.47130      1.42747         0.000675      0.000698     -0.004379
      0.82018      2.40837      3.34750         0.001836     -0.003211     -0.000930
     -1.89470      2.60186      4.85241        -0.000484     -0.001310      0.000379
     -1.29545     -0.06485      5.06827        -0.005487     -0.002126     -0.001350
      2.69055      5.58753     -0.12967         0.000085     -0.000892      0.000230
      4.58477      0.93817     -0.04134         0.000803      0.000624      0.000235
      4.14726     -2.75629      8.42335        -0.004125      0.000574     -0.000242
      4.03677      0.02129      6.57540         0.001903     -0.001316      0.000383
      6.76346      1.01441      1.23449        -0.001354      0.000523     -0.000959
      4.10587      0.16515      3.09904        -0.000988      0.001959     -0.002997
      1.54376      0.18973      4.78312         0.001002      0.003484      0.002772
     -0.28176      4.88670      4.95030        -0.001634     -0.001901      0.001090
      6.06516      3.03207     -0.07455         0.000173     -0.000547     -0.002102
      5.48357      5.86473     -0.12275         0.001047     -0.001482     -0.000119
     -2.51158      1.95992      8.25674         0.000292     -0.000895      0.001622
     -2.60903      4.78271      6.43260         0.000012     -0.000704      0.000932
      0.06783      5.71021      1.52950         0.002185      0.001286     -0.000602
     -2.59729      4.83485      3.39962        -0.001725      0.001352     -0.000357
      6.01180      1.49955     -0.06731         0.000521     -0.002147     -0.000321
     -0.70375      6.22632     -0.00741        -0.000138      0.000654      0.002724
      0.96241     -2.78127      8.13839        -0.000312      0.000039      0.000648
      2.94781      4.46550      3.04786         0.000839      0.000806      0.000619
      0.66860      4.75082      6.62667         0.001312      0.000993      0.003913
      1.22677      1.41599      1.61634        -0.000787      0.000188      0.001721
     -1.84735     -2.78640      7.69790         0.000052     -0.003083     -0.001130
     -2.50036     -0.35798      8.25545        -0.000327      0.000699      0.000753
      1.91771      2.32110      8.07418        -0.000441     -0.001265     -0.003592
     -1.46535      1.75651      3.16849        -0.000879     -0.001556     -0.003966
      4.03988      2.42732      6.59016         0.002185      0.001663      0.005751
      2.25643      6.46511      1.52307         0.000846      0.000073      0.001403
     -0.93197      2.17172      7.20124         0.001044     -0.000946     -0.001395
      3.74126      1.76666      2.21147         0.003220      0.000061      0.000446
      0.41771      4.14396      2.56038        -0.001231     -0.000697      0.000925
      1.85696     -0.62271      3.09125        -0.000672     -0.000898     -0.002114
     -0.40149     -0.31758      6.69879        -0.000542      0.000512      0.002798
      5.71114      4.03435      1.55339        -0.001154      0.000886     -0.002380
      2.41871     -0.16569      7.49099         0.000934      0.000380      0.001150
     -3.02209      6.45849      2.31438         0.000676      0.002305      0.000202
      2.60335      3.90815     -0.03100        -0.000351      0.002520      0.000016
      1.55444      1.87778      4.85664        -0.001427     -0.004961     -0.003772
     -1.86460      4.29223      4.91081         0.004188      0.002827      0.002245
      4.74452     -0.37712      4.83094         0.006149     -0.000985      0.002700
 -----------------------------------------------------------------------------------
    total drift:                                0.005248     -0.006411      0.032579
```

The levels, in eV, are:

```
on the mesh  k = 0.3333 0.3333 0.0000  highest filled 4.4485  lowest empty 5.4697
on the mesh  k = 0.0000 0.0000 0.0000  highest filled 4.4325  lowest empty 5.0896
```

The gap is 5.0896 − 4.4485 = 0.6411 eV.

Step 4:

```
point 1
DAV:  19    -0.495506589321E+03    0.34902E-06   -0.10765E-05  4904   0.265E-02
   1 F= -.49550659E+03 E0= -.49550659E+03  d E =-.128409E-15
  in kB     -51.51591   -46.25965  -191.51178     7.32013    -0.81878    -0.84761
  largest force 871.5 meV/Å
point 2
DAV:  16    -0.495949348407E+03    0.78998E-06   -0.10832E-05  4392   0.174E-02
   1 F= -.49594935E+03 E0= -.49594935E+03  d E =-.448141E-12
  in kB     -26.83183   -23.86589  -148.91974     3.92095    -3.11992    -2.33003
  largest force 162.7 meV/Å
point 3
DAV:  15    -0.496100731322E+03    0.17988E-05   -0.77370E-06  4272   0.261E-02
   1 F= -.49610073E+03 E0= -.49610073E+03  d E =-.242615E-13
  in kB     -10.36072    -8.71999  -121.67895     2.25811    -2.63424    -1.85570
  largest force 98.3 meV/Å
point 4
DAV:  14    -0.496154702164E+03   -0.16321E-05   -0.80851E-06  4528   0.278E-02
   1 F= -.49615470E+03 E0= -.49615470E+03  d E =-.318514E-15
  in kB      -7.24085    -5.86314  -108.46455     1.93484    -0.56270    -0.43020
  largest force 94.6 meV/Å
point 5
DAV:  14    -0.496189521488E+03   -0.20186E-05   -0.15803E-05  5402   0.220E-02
   1 F= -.49618952E+03 E0= -.49618952E+03  d E =-.302066E-12
  in kB      -4.69502    -4.18417   -97.52373     1.12567     0.66426     0.52445
  largest force 137.6 meV/Å
point 6
DAV:  16    -0.496217468886E+03   -0.74876E-06   -0.24236E-06  3192   0.174E-02
   1 F= -.49621747E+03 E0= -.49621747E+03  d E =-.216086E-41
  in kB      -5.97123    -5.44105   -91.86587     0.77563     1.65782     1.11546
  largest force 119.9 meV/Å
point 7
DAV:  17    -0.496243043101E+03   -0.13756E-06   -0.15846E-06  3128   0.126E-02
   1 F= -.49624304E+03 E0= -.49624304E+03  d E =-.803548E-45
  in kB      -7.13774    -6.45724   -87.59115     0.65247     2.05526     1.50523
  largest force 98.0 meV/Å
point 8
DAV:  15    -0.496238065226E+03    0.33640E-06   -0.76358E-06  4594   0.261E-02
   1 F= -.49623807E+03 E0= -.49623807E+03  d E =-.102188E-38
  in kB      -7.26876    -8.69499   -87.12527    -0.46714     1.44488     1.14476
  largest force 214.7 meV/Å
point 9
DAV:  14    -0.496251668188E+03   -0.16110E-05   -0.10457E-05  4736   0.267E-02
   1 F= -.49625167E+03 E0= -.49625167E+03  d E =-.103555E-35
  in kB      -9.40776    -8.67246   -89.07768     0.62594     1.58510     0.73328
  largest force 95.9 meV/Å
point 10
DAV:  12    -0.496256385430E+03   -0.11307E-05   -0.11853E-05  5160   0.322E-02
   1 F= -.49625639E+03 E0= -.49625639E+03  d E =-.294196E-38
  in kB      -6.66135    -7.16791   -89.01661     0.00053     1.13993     0.86304
  largest force 79.4 meV/Å
point 11
DAV:  12    -0.496258806582E+03    0.14232E-05   -0.12420E-05  5200   0.349E-02
   1 F= -.49625881E+03 E0= -.49625881E+03  d E =-.211746E-40
  in kB      -6.59965    -6.57226   -88.85090    -0.20482     0.85271     0.58063
  largest force 79.6 meV/Å
point 12
DAV:  13    -0.496261143414E+03   -0.17516E-06   -0.20928E-06  3172   0.198E-02
   1 F= -.49626114E+03 E0= -.49626114E+03  d E =-.402674E-39
  in kB      -7.16283    -7.29289   -88.85429     0.08560     0.78021     0.76134
  largest force 74.0 meV/Å
point 13
DAV:  14    -0.496264558983E+03   -0.41100E-06   -0.40723E-06  3660   0.147E-02
   1 F= -.49626456E+03 E0= -.49626456E+03  d E =-.501415E-42
  in kB      -7.38319    -7.83437   -89.04994     0.08446     0.77102     0.44498
  largest force 119.0 meV/Å
point 14
DAV:  15    -0.496268766331E+03   -0.35576E-06   -0.69890E-06  4320   0.234E-02
   1 F= -.49626877E+03 E0= -.49626877E+03  d E =-.101393E-47
  in kB      -6.76260    -8.16784   -87.44355     0.06126     0.38321     0.09359
  largest force 210.6 meV/Å
point 15
DAV:  13    -0.496275656549E+03    0.14501E-05   -0.60279E-06  4048   0.253E-02
   1 F= -.49627566E+03 E0= -.49627566E+03  d E =-.292675E-46
  in kB      -7.74868    -8.81579   -86.20039     0.02920     0.43531     0.43903
  largest force 155.1 meV/Å
point 16
DAV:  14    -0.496273479862E+03   -0.47272E-06   -0.17064E-05  6532   0.246E-02
   1 F= -.49627348E+03 E0= -.49627348E+03  d E =-.258915E-49
  in kB      -7.91135    -8.09214   -83.28116    -0.07929     0.47325     1.07668
  largest force 218.2 meV/Å
point 17
DAV:  13    -0.496279814900E+03   -0.22898E-05   -0.14403E-05  4930   0.294E-02
   1 F= -.49627981E+03 E0= -.49627981E+03  d E =-.105066E-44
  in kB      -7.28219    -7.04525   -85.37741    -0.28122     0.71127     0.55908
  largest force 66.0 meV/Å
point 18
DAV:  11    -0.496283176688E+03    0.13398E-05   -0.14685E-05  5264   0.388E-02
   1 F= -.49628318E+03 E0= -.49628318E+03  d E =-.189285E-45
  in kB      -6.79190    -7.13107   -84.25433    -0.13152     0.50945     1.00598
  largest force 58.1 meV/Å
```

The last point's cell, positions and forces are:

```
  volume of cell :      573.71
      direct lattice vectors                 reciprocal lattice vectors
     7.645314226  0.561208015 -0.439200956     0.131002918  0.037776575  0.051819085
    -2.048303086  7.343643084 -0.175302232    -0.007016830  0.135430278  0.050907639
    -2.922932823 -4.034731896 10.330770574     0.005450372  0.003904136  0.099865079

 POSITION                                       TOTAL-FORCE (eV/Angst)
 -----------------------------------------------------------------------------------
      2.35238      5.39618      4.47797         0.001686     -0.007692     -0.001895
      3.19069      2.28464      5.00763        -0.002549      0.005579     -0.001890
      1.65818      0.54681     -0.03304        -0.002656      0.036629      0.044995
      1.15629      3.34919     -0.11210        -0.003911     -0.002534     -0.006683
      0.46586     -0.57102      8.69300        -0.004860     -0.001906      0.003311
      0.75403      2.12192      6.33492         0.006725     -0.007486     -0.020254
      3.44849      3.63598      1.33179        -0.001240      0.001320      0.009814
      0.84267      2.31934      3.37307        -0.001123     -0.016468     -0.016285
     -1.82997      2.50888      5.00508         0.001253     -0.002888     -0.004224
     -1.68023     -0.17510      5.60787        -0.015874      0.006323     -0.001343
      2.80384      5.74810     -0.22532         0.004726     -0.000723     -0.002758
      4.52063      1.20245     -0.16262         0.005813      0.000823     -0.005236
      3.73635     -2.65276      8.88548        -0.014007     -0.005839      0.017307
      3.62763     -0.09110      6.78759        -0.004357     -0.001645     -0.009290
      6.66844      1.23353      1.18050         0.009916      0.004944      0.002935
      4.04873      0.38691      3.02213         0.007074     -0.011507      0.016704
      1.80754      0.08059      4.66825        -0.000683      0.015499      0.021795
     -0.17938      4.75892      5.35432         0.001499      0.001279     -0.008759
      5.98659      3.32090      0.00123        -0.003568      0.011410      0.010184
      2.74689      2.12447      9.52782        -0.001177      0.004113      0.000637
     -2.46608      1.77359      8.54100         0.003337     -0.002462     -0.005686
     -2.56946      4.56752      6.70906         0.004224     -0.001231     -0.017191
      0.19070      5.53933      1.33770         0.009270     -0.008961      0.005135
     -2.42899      4.80738      3.66266         0.003117      0.002650     -0.000882
      5.93571      1.79471     -0.11816        -0.009566     -0.004940     -0.014461
     -3.31806      2.13250     10.09028        -0.001717     -0.032008     -0.010678
      0.64023     -2.95076      8.48603         0.001487     -0.000699     -0.009565
      2.92484      4.60675      2.91348         0.004177     -0.002221     -0.006293
      0.73421      4.70244      7.01258         0.002851     -0.003009      0.007853
      1.23031      1.40715      1.61183        -0.001738      0.000510     -0.018404
     -2.01646     -3.00820      8.37600         0.003528      0.008140      0.020057
     -2.79060     -0.64981      8.64112         0.003852     -0.002163      0.002753
      1.75081      2.31201      7.97852         0.001963      0.006136      0.001285
     -1.47614      1.62709      3.34193        -0.003258     -0.006300      0.006091
      4.00217      2.59042      6.66919         0.002258      0.002153      0.010250
      2.46833      6.67048      1.37116         0.001649      0.002690      0.002019
     -0.97715      1.98466      7.30855        -0.005091     -0.001722     -0.001262
      3.67438      1.94578      2.11933         0.002346      0.002590     -0.002424
      0.50250      4.00657      2.43827         0.001222     -0.002210      0.001525
      1.78853     -0.75525      2.97775        -0.002250     -0.000327     -0.010895
     -0.67756     -0.50203      7.12695         0.002592     -0.002837      0.002521
      5.65499      4.30692      1.61534         0.002924     -0.001751     -0.003884
      2.09281     -0.21393      7.81284        -0.001229     -0.001559      0.000424
     -0.72649     -0.95504      2.72903        -0.000886     -0.004713      0.005874
      2.68156      4.07870     -0.17323         0.000305      0.000295     -0.003468
      1.57618      1.77006      4.85582        -0.013118      0.014921      0.010995
     -1.75159      4.18797      5.18304        -0.002736      0.011172     -0.002952
      4.22377     -0.15447      4.91281         0.007801     -0.001375     -0.017804
 -----------------------------------------------------------------------------------
    total drift:                                0.004210     -0.020933     -0.048001
```

The levels, in eV, are:

```
on the mesh  k = 0.3333 0.3333 0.5000  highest filled 4.1610  lowest empty 5.1320
on the mesh  k = 0.0000 0.0000 0.0000  highest filled 4.0968  lowest empty 4.8104
```

The gap is 4.8104 − 4.1610 = 0.6494 eV.

The table follows the longest of each kind of bond that the unstrained crystal has, which are the contacts within 1.2 times an atom's nearest distance and under 1 Å longer than the sum of the covalent radii, or else under 1.1 times that sum, counting only a cation's distances to anions. Together, the steps are:

| strain (%) | stress (GPa) | energy (meV/atom) | volume (Å³/atom) | space group | gap on the mesh (eV) | longest As–O (Å) | longest Cu–O (Å) | longest P–O (Å) | longest Ta–O (Å) | longest V–O (Å) |
| --- | --- | --- | --- | --- | --- | --- | --- | --- | --- | --- |
| 0.00 | -0.131 | 0.00 | 11.427 | P1 | 0.579 | 1.725 | 2.372 | 1.557 | 1.889 | 1.764 |
| 4.00 | 4.044 | 6.04 | 11.464 | P1 | 0.557 | 1.738 | 2.462 | 1.564 | 1.895 | 1.773 |
| 8.16 | 7.420 | 22.70 | 11.546 | P1 | 0.577 | 1.750 | 2.626 | 1.571 | 1.905 | 1.783 |
| 12.52 | 8.942 | 46.94 | 11.700 | P1 | 0.641 | 1.765 | 2.919 | 1.580 | 1.924 | 1.796 |
| 17.14 | 7.572 | 71.66 | 11.952 | P1 | 0.649 | 1.776 | 3.544 | 1.593 | 1.974 | 1.804 |

At step 4 the atoms were still moving when the relaxation stopped, with a force of 58 meV/Å, so that row is no relaxed state. In the relaxed steps the other five stresses stay within 0.083 GPa of the unstrained cell's. The first step's rise in stress over its strain is 104.4 GPa, where the elastic tensor, calculated separately, gives 115.7 for a very small one. The work of a step is the mean of stress times volume at its two ends, times its logarithmic strain, summed over the components. Up to step 3 that comes to 45.7 meV per atom, against a rise in energy of 46.9.

The stress was at its highest in the last relaxed step, and the next step did not settle, so that stress, 8.94 GPa at a strain of 12.5%, is only a lower bound on this path's strength.

### The shear on (0 0 1) along [1 0 0]

In Cartesian axes the plane's normal is (0.00, 0.00, 1.00), and the side that it faces slides along (1.00, 0.00, 0.00). Each step adds a strain of 5.3% to the last cell. Step 6, where the stress falls, started without a guess.

Step 1:

```
point 1
DAV:  18    -0.499485062015E+03    0.32109E-06   -0.12272E-05  5592   0.339E-02
   1 F= -.49948506E+03 E0= -.49948506E+03  d E =-.425749E-16
  in kB      -7.47214    -6.59467    -7.81830     0.58759    -0.24863    -9.69013
  largest force 222.1 meV/Å
point 2
DAV:  16    -0.499568356992E+03   -0.16833E-06   -0.18286E-05  4824   0.333E-02
   1 F= -.49956836E+03 E0= -.49956836E+03  d E =-.574175E-28
  in kB      -7.48494    -8.32186    -6.76804     0.24163     0.36924   -11.54683
  largest force 214.8 meV/Å
point 3
DAV:  14    -0.499588941697E+03    0.68407E-06   -0.23061E-05  4880   0.374E-02
   1 F= -.49958894E+03 E0= -.49958894E+03  d E =-.218571E-31
  in kB      -8.20213    -9.25820    -7.86436    -0.19861     0.06209   -12.62942
  largest force 137.9 meV/Å
point 4
DAV:  14    -0.499593388194E+03    0.77374E-06   -0.59369E-06  4048   0.227E-02
   1 F= -.49959339E+03 E0= -.49959339E+03  d E =-.133501E-31
  in kB      -8.54837    -7.86110    -7.95172     0.01835    -0.01334   -13.24831
  largest force 79.8 meV/Å
point 5
DAV:  13    -0.499596074688E+03   -0.11283E-06   -0.10053E-05  4466   0.270E-02
   1 F= -.49959607E+03 E0= -.49959607E+03  d E =-.411639E-35
  in kB      -7.34226    -6.97626    -7.25268    -0.14773    -0.20490   -13.43038
  largest force 59.0 meV/Å
point 6
DAV:  11    -0.499597220403E+03    0.27815E-06   -0.21913E-05  5492   0.537E-02
   1 F= -.49959722E+03 E0= -.49959722E+03  d E =-.180152E-31
  in kB      -7.80375    -7.71117    -7.60293     0.01617    -0.00878   -13.65182
  largest force 72.2 meV/Å
point 7
DAV:  10    -0.499597566351E+03    0.10298E-05   -0.17208E-05  5424   0.301E-02
   1 F= -.49959757E+03 E0= -.49959757E+03  d E =-.758857E-34
  in kB      -7.66880    -7.76363    -7.62834    -0.00309    -0.04082   -13.61789
  largest force 32.2 meV/Å
point 8
DAV:   8    -0.499597942520E+03   -0.17032E-06   -0.18680E-05  6064   0.414E-02
   1 F= -.49959794E+03 E0= -.49959794E+03  d E =-.760729E-34
  in kB      -7.58926    -7.52883    -7.52579    -0.00256    -0.11736   -13.59038
  largest force 11.0 meV/Å
point 9
DAV:  10    -0.499597638030E+03    0.21872E-05   -0.12974E-05  4984   0.301E-02
   1 F= -.49959764E+03 E0= -.49959764E+03  d E =-.403894E-33
  in kB      -7.51371    -7.27339    -7.41718     0.00513    -0.13399   -13.71059
  largest force 19.3 meV/Å
```

The last point's cell, positions and forces are:

```
  volume of cell :      548.65
      direct lattice vectors                 reciprocal lattice vectors
     8.181705409 -0.042672929 -0.001309602     0.122459964  0.043888729  0.044658801
    -2.798124547  7.824940400 -0.017207392     0.000677033  0.128156908  0.053799176
    -1.844632685 -3.598023904  8.594192827     0.000020016  0.000263285  0.116472163

 POSITION                                       TOTAL-FORCE (eV/Angst)
 -----------------------------------------------------------------------------------
      2.69882      5.37740      4.59845        -0.005849     -0.004832      0.003482
      3.53793      2.62152      4.29039        -0.007577     -0.000953      0.002197
      0.00218     -3.08655      8.54125         0.004313      0.006372      0.000388
      0.98893      3.39276      0.27047         0.003710     -0.000811      0.000279
      1.34393     -0.30813      7.22433         0.000654     -0.003660      0.000216
      1.31508      2.70135      5.89645        -0.004328     -0.003190      0.004616
      3.54306      3.47878      1.42451        -0.003423      0.000043      0.002317
      1.01442      2.52255      3.06063         0.001177     -0.018770      0.004410
     -1.70706      2.83984      4.59261        -0.002355      0.003298      0.000056
     -0.81627     -0.04696      3.94709         0.005219     -0.003606      0.001049
      0.80475      2.05915      8.55684        -0.000630      0.001089      0.004277
      4.85636      0.84549      0.22442        -0.001325      0.000930     -0.004165
      5.03358     -2.80715      7.36117        -0.003225      0.001372      0.001887
      4.87863      0.19478      5.89149         0.003211     -0.000190      0.001497
      7.15243      1.02380      1.27276        -0.000111     -0.000235     -0.002408
      4.50217     -0.00590      2.94363        -0.001916     -0.001023      0.000128
      1.90345      0.34752      4.54966         0.005332     -0.000093     -0.006108
     -0.17594      5.18666      4.22723        -0.000206     -0.004392      0.000090
      4.42419     -0.64317      8.51479         0.001103      0.001186     -0.001299
      5.48864      6.02812      0.47285        -0.001083      0.006801      0.000435
     -2.23320      2.27601      7.30598        -0.004978      0.006039     -0.000784
     -2.36239      5.25098      5.85548         0.015001     -0.001499     -0.008381
     -0.03799      6.06071      1.49521         0.000484     -0.001126     -0.000692
     -2.71939      4.95603      3.09358         0.001243     -0.000357     -0.000070
      6.28144      1.41569      0.06319         0.002095     -0.002036      0.001065
     -1.04961      6.61612      0.16648        -0.000151      0.003826     -0.006781
      1.75447     -2.68156      7.35083        -0.000182     -0.000302      0.000460
      3.16092      4.59506      2.96806        -0.000379     -0.000335     -0.002704
      0.94472      5.04650      5.80685        -0.002386     -0.000686     -0.002933
      1.37565      1.36678      1.52930        -0.001926      0.000085      0.001924
     -1.34476     -2.67777      6.63747        -0.003053      0.004645      0.004505
     -1.92798      0.00555      7.25196        -0.001816      0.001662     -0.001583
      2.61742      2.61072      7.45333         0.000467     -0.003685     -0.000023
     -1.36139      2.03152      2.90294        -0.001054      0.000114      0.002418
      4.61212      2.45517      5.90594         0.000573     -0.003098      0.001821
      2.22402      6.62007      1.54296        -0.000081     -0.001767     -0.001523
     -0.50167      2.47762      6.55519        -0.000456     -0.004233      0.000542
      4.01442      1.69868      2.15383        -0.000549      0.000739     -0.000010
      0.47020      4.33015      2.28150        -0.001403      0.008182     -0.000619
      2.24782     -0.62716      2.94299         0.000758      0.009635      0.000179
      0.08917     -0.20886      5.64899        -0.000215      0.000343     -0.001510
      5.92012      3.93006      1.51473         0.000933     -0.000551      0.000569
      3.14724     -0.04996      6.61475        -0.000399      0.003627     -0.000031
     -0.37786     -0.88657      2.18906         0.001696      0.001389      0.000966
      2.58032      3.95983      0.08342         0.001109     -0.002258     -0.000450
      1.94633      2.04813      4.43416         0.000999      0.001118     -0.002339
     -1.74123      4.53975      4.42109        -0.002501     -0.005139      0.001274
      5.60557     -0.61198      4.35045         0.003482      0.006334      0.001367
 -----------------------------------------------------------------------------------
    total drift:                               -0.006889     -0.009172     -0.021278
```

The levels, in eV, are:

```
on the mesh  k = 0.0000 0.0000 0.0000  highest filled 4.9394  lowest empty 5.4910
```

The gap is 5.4910 − 4.9394 = 0.5516 eV.

Step 2:

```
point 1
DAV:  21    -0.499147992864E+03    0.22365E-05   -0.68275E-06  4048   0.299E-02
   1 F= -.49914799E+03 E0= -.49914799E+03  d E =-.916515E-20
  in kB      -6.81493    -4.10655    -6.59495     1.18683    -0.06588   -19.36565
  largest force 216.6 meV/Å
point 2
DAV:  16    -0.499226414790E+03    0.14972E-05   -0.23529E-05  4954   0.404E-02
   1 F= -.49922641E+03 E0= -.49922641E+03  d E =-.233654E-29
  in kB      -8.88236    -8.37543    -7.69252     0.59830     0.07068   -20.71255
  largest force 168.9 meV/Å
point 3
DAV:  14    -0.499237892521E+03    0.45693E-08   -0.69668E-06  4400   0.252E-02
   1 F= -.49923789E+03 E0= -.49923789E+03  d E =-.348299E-27
  in kB      -7.91421    -9.47559    -7.44351     0.05064     0.04199   -22.05792
  largest force 93.3 meV/Å
point 4
DAV:  13    -0.499242374452E+03   -0.20752E-05   -0.21082E-05  5378   0.249E-02
   1 F= -.49924237E+03 E0= -.49924237E+03  d E =-.709356E-28
  in kB      -7.30459    -8.06963    -7.13867    -0.01249     0.15102   -22.82713
  largest force 69.3 meV/Å
point 5
DAV:  12    -0.499245030418E+03   -0.60626E-06   -0.22814E-05  5390   0.509E-02
   1 F= -.49924503E+03 E0= -.49924503E+03  d E =-.427071E-30
  in kB      -7.68384    -7.92588    -7.26889    -0.06279     0.01204   -23.33698
  largest force 44.5 meV/Å
point 6
DAV:  13    -0.499245732876E+03   -0.12695E-05   -0.13150E-05  4448   0.237E-02
   1 F= -.49924573E+03 E0= -.49924573E+03  d E =-.164126E-30
  in kB      -7.58688    -7.03601    -7.16553     0.02401    -0.09586   -23.56428
  largest force 30.4 meV/Å
point 7
DAV:  11    -0.499246842849E+03   -0.16044E-05   -0.22633E-05  6140   0.457E-02
   1 F= -.49924684E+03 E0= -.49924684E+03  d E =-.123400E-29
  in kB      -7.49795    -7.56453    -7.35913    -0.07873    -0.06465   -23.91726
  largest force 41.5 meV/Å
point 8
DAV:  11    -0.499246983761E+03   -0.34866E-06   -0.13397E-05  4716   0.404E-02
   1 F= -.49924698E+03 E0= -.49924698E+03  d E =-.435216E-30
  in kB      -7.38091    -7.49969    -7.39857    -0.04986    -0.15454   -24.16470
  largest force 32.4 meV/Å
point 9
DAV:  11    -0.499247305726E+03   -0.28071E-06   -0.64647E-06  3792   0.275E-02
   1 F= -.49924731E+03 E0= -.49924731E+03  d E =-.570810E-29
  in kB      -7.61113    -7.54417    -7.52907     0.02390    -0.11108   -24.09497
  largest force 17.5 meV/Å
```

The last point's cell, positions and forces are:

```
  volume of cell :      551.50
      direct lattice vectors                 reciprocal lattice vectors
     8.160766485 -0.099826501 -0.001715539     0.123090815  0.044570835  0.038497062
    -2.846360878  7.919614469 -0.068133739     0.001568731  0.127303108  0.054691802
    -1.358429428 -3.679450539  8.603419232     0.000036968  0.001017049  0.116673659

 POSITION                                       TOTAL-FORCE (eV/Angst)
 -----------------------------------------------------------------------------------
      2.92659      5.35533      4.55726        -0.003544     -0.002601      0.000865
      3.78661      2.51636      4.21597        -0.001733      0.002745      0.009997
      0.43930     -3.11899      8.53123         0.006778      0.009376      0.003852
      0.91784      3.51257      0.34227        -0.000056      0.003406     -0.000763
      1.67133     -0.38613      7.21587        -0.000257     -0.002792      0.001029
      1.64653      2.66915      5.90040        -0.002171      0.001296      0.000486
      3.55362      3.47588      1.36807        -0.001566     -0.014988      0.004016
      1.19942      2.45528      3.10861        -0.002326     -0.002828     -0.000396
     -1.48755      2.84779      4.53608        -0.001396      0.000572      0.000024
     -0.57873     -0.07841      3.96081         0.003491      0.002385     -0.002649
      1.26424      2.01517      8.54112         0.002131     -0.005588     -0.000585
      4.77487      0.86398      0.24348        -0.003965     -0.002272      0.004042
      5.39688     -2.92520      7.33311         0.008367      0.000707     -0.002403
      5.19828      0.11599      5.92935        -0.000341      0.000224      0.001151
      7.11568      0.96693      1.21859         0.004587     -0.000166      0.000267
      4.69223     -0.09799      3.00064         0.002089     -0.000884     -0.003586
      2.15503      0.27111      4.57696        -0.000135     -0.001418     -0.000005
      0.08057      5.12570      4.07986         0.001187      0.002878     -0.001277
      4.86501     -0.74970      8.50759        -0.001946      0.000855     -0.002517
      5.44084      6.07984      0.44436        -0.000673      0.000522      0.005947
     -1.88162      2.29450      7.23016         0.004721     -0.000445      0.000769
     -2.03045      5.28650      5.80527        -0.002960     -0.001337      0.002275
     -0.02357      6.22467      1.36974        -0.003568      0.004645      0.003980
     -2.53969      4.99665      3.08200         0.000892      0.002563     -0.001580
      6.21615      1.38789      0.04400        -0.000692      0.003599     -0.000074
     -1.09659      6.75273      0.09827         0.001215     -0.012951     -0.007250
      2.15773     -2.73734      7.35525        -0.000490     -0.000484      0.001560
      3.25920      4.58541      2.90488        -0.001664     -0.000762      0.001496
      1.21481      4.97684      5.70979        -0.001039      0.000841      0.001062
      1.45273      1.35429      1.56267         0.002502      0.000651      0.001488
     -0.96504     -2.71954      6.62840        -0.002291     -0.008298     -0.000254
     -1.55438      0.01271      7.30598        -0.000203      0.001661      0.000515
      3.00532      2.59843      7.44294        -0.001151      0.003618     -0.000239
     -1.23133      2.03981      2.84239         0.001022      0.000457      0.002122
      4.90970      2.37476      5.82862        -0.001342      0.004487     -0.000517
      2.27271      6.64405      1.52954        -0.000755     -0.000110     -0.001994
     -0.15424      2.48699      6.53080        -0.001640     -0.000593      0.001065
      4.17127      1.67282      2.19843        -0.002507      0.007518     -0.015647
      0.48977      4.36929      2.18541        -0.000609     -0.000896     -0.000509
      2.40739     -0.62899      2.91936         0.002772      0.000079      0.000314
      0.37157     -0.28685      5.65725        -0.002469      0.000579      0.000545
      5.95519      3.90894      1.49689         0.001995      0.003836     -0.000324
      3.46661     -0.15246      6.60504         0.001956     -0.003711     -0.001500
     -0.22787     -0.90264      2.22252         0.001234     -0.001474      0.000053
      2.53583      3.99981      0.08876        -0.002512     -0.002729      0.001170
      2.18653      1.97270      4.42262         0.003174      0.002803      0.000337
     -1.50369      4.54547      4.35139        -0.003006     -0.002615     -0.003245
      5.83207     -0.72013      4.36686        -0.001108      0.007643     -0.003113
 -----------------------------------------------------------------------------------
    total drift:                                0.000812     -0.039686     -0.003541
```

The levels, in eV, are:

```
on the mesh  k = 0.0000 0.0000 0.0000  highest filled 4.8735  lowest empty 5.3749
```

The gap is 5.3749 − 4.8735 = 0.5014 eV.

Step 3:

```
point 1
DAV:  18    -0.498678662288E+03   -0.32284E-06   -0.19697E-05  5602   0.330E-02
   1 F= -.49867866E+03 E0= -.49867866E+03  d E =-.634873E-21
  in kB      -6.15167    -4.21847    -6.09111    -0.50855    -0.40300   -31.41390
  largest force 170.2 meV/Å
point 2
DAV:  17    -0.498725754253E+03   -0.56245E-06   -0.73865E-06  4168   0.214E-02
   1 F= -.49872575E+03 E0= -.49872575E+03  d E =-.201194E-14
  in kB      -9.15542    -7.84993    -8.69253    -0.17119     0.21644   -32.80583
  largest force 120.4 meV/Å
point 3
DAV:  14    -0.498731336264E+03    0.71251E-06   -0.50926E-06  3544   0.183E-02
   1 F= -.49873134E+03 E0= -.49873134E+03  d E =-.404514E-24
  in kB      -7.10715    -7.00107    -7.09567     0.07886    -0.12973   -32.02735
  largest force 50.4 meV/Å
point 4
DAV:  12    -0.498732505167E+03    0.15845E-05   -0.17922E-05  5658   0.470E-02
   1 F= -.49873251E+03 E0= -.49873251E+03  d E =-.381598E-28
  in kB      -7.19293    -7.44442    -7.29212     0.04206    -0.09372   -32.37597
  largest force 39.2 meV/Å
point 5
DAV:  11    -0.498733743112E+03   -0.50048E-06   -0.83517E-06  4248   0.285E-02
   1 F= -.49873374E+03 E0= -.49873374E+03  d E =-.100853E-31
  in kB      -7.95975    -7.82827    -7.85836     0.04495     0.07876   -32.46507
  largest force 16.7 meV/Å
point 6
DAV:   9    -0.498733772719E+03    0.33734E-06   -0.89792E-06  4656   0.354E-02
   1 F= -.49873377E+03 E0= -.49873377E+03  d E =-.206157E-32
  in kB      -7.45567    -7.40370    -7.30680     0.07370    -0.02647   -32.42994
  largest force 6.8 meV/Å
```

The last point's cell, positions and forces are:

```
  volume of cell :      558.47
      direct lattice vectors                 reciprocal lattice vectors
     8.154107657 -0.175747710 -0.000636202     0.123620698  0.045495970  0.032485284
    -2.920435929  8.053617273 -0.165638184     0.002726810  0.126311615  0.056158126
    -0.864681411 -3.827609755  8.651096903     0.000061300  0.002421770  0.116669898

 POSITION                                       TOTAL-FORCE (eV/Angst)
 -----------------------------------------------------------------------------------
      3.13913      5.28277      4.48256         0.000490      0.001033     -0.001129
      4.06799      2.36095      4.11676         0.001246      0.004829      0.001909
      0.91515     -3.25811      8.60370        -0.003661     -0.001039      0.002118
      0.83231      3.62950      0.30320         0.003638     -0.004949     -0.000313
      1.99292     -0.50251      7.17250        -0.000862      0.000632      0.003413
      2.00880      2.63567      5.88236         0.001526     -0.001329     -0.000621
      3.51703      3.53685      1.21818         0.001414      0.000157     -0.000826
      1.41985      2.41588      3.15010        -0.000707      0.000257     -0.000061
     -1.24703      2.85854      4.46398         0.001018      0.000463     -0.001560
     -0.35472     -0.15533      3.98115        -0.002719      0.000015     -0.001289
      1.67573      1.94399      8.46539        -0.000286     -0.003255     -0.001015
      4.71365      0.90078      0.33768         0.001833      0.001406     -0.001319
      5.74294     -3.09547      7.35650        -0.003404      0.001758      0.001458
      5.51579     -0.03139      5.98040         0.001693      0.000315     -0.000537
      7.12204      0.90757      1.15678        -0.003088     -0.000177     -0.001335
      4.88612     -0.32421      3.08792         0.001555     -0.000174     -0.001361
      2.39333      0.19545      4.57210         0.001690     -0.001402      0.003192
      0.29305      5.12282      3.98615        -0.005823      0.002044      0.000303
      5.31818     -0.91267      8.55997         0.001985     -0.002615     -0.000139
      5.37051      6.14354      0.35568        -0.000062     -0.004313     -0.000435
     -1.52371      2.28094      7.14792        -0.000189      0.001111     -0.002611
     -1.75406      5.27146      5.78749        -0.002726     -0.002178     -0.001176
     -0.06064      6.35363      1.21650        -0.001315     -0.000789      0.002500
     -2.36676      5.05814      3.08576        -0.002217     -0.000869      0.000011
      6.16417      1.37478      0.05092        -0.000682     -0.001474     -0.000662
     -1.16471      6.88973     -0.00973         0.001846     -0.002693     -0.000004
      2.56364     -2.83958      7.44677        -0.000005      0.000670     -0.000163
      3.32137      4.57281      2.78568        -0.000240     -0.000136      0.000523
      1.45700      4.92874      5.63780        -0.000289      0.001047     -0.001161
      1.57007      1.34353      1.60532        -0.001217     -0.000239      0.000012
     -0.61745     -2.86982      6.65903        -0.000938     -0.001214      0.000411
     -1.19796     -0.02619      7.34019        -0.001129     -0.000074      0.000343
      3.39872      2.56264      7.41316        -0.000015     -0.002846      0.000560
     -1.06684      2.04574      2.77593         0.000801     -0.000893     -0.000550
      5.23098      2.23739      5.74665        -0.000221      0.000886      0.001033
      2.31486      6.65225      1.45572        -0.001912      0.002793     -0.001042
      0.20817      2.50661      6.50483        -0.001121      0.001926     -0.002644
      4.41330      1.62200      2.25396         0.000898      0.001737     -0.000279
      0.51813      4.43668      2.10297         0.000852     -0.000405     -0.000170
      2.57123     -0.67580      2.89821         0.002730      0.000670      0.001500
      0.65711     -0.39817      5.64577         0.001276     -0.000385     -0.002093
      5.96761      3.86898      1.51380        -0.001380     -0.000605      0.000001
      3.78567     -0.33980      6.59054         0.001859      0.003232      0.000884
     -0.10217     -0.95480      2.24711         0.005221      0.002153      0.000914
      2.45590      4.07657      0.00396        -0.001462      0.005899      0.002938
      2.44885      1.89320      4.39914        -0.004566     -0.000660     -0.002569
     -1.29158      4.55873      4.30197         0.002561     -0.000724      0.001904
      6.06906     -0.91721      4.41057         0.006103      0.000408      0.001137
 -----------------------------------------------------------------------------------
    total drift:                               -0.018260     -0.005214      0.011550
```

The levels, in eV, are:

```
on the mesh  k = 0.0000 0.0000 0.0000  highest filled 4.6489  lowest empty 5.1982
```

The gap is 5.1982 − 4.6489 = 0.5493 eV.

Step 4:

```
point 1
DAV:  20    -0.497738080251E+03   -0.24222E-06   -0.92548E-06  4232   0.246E-02
   1 F= -.49773808E+03 E0= -.49773808E+03  d E =-.151183E-14
  in kB      -3.14096    -5.45839    -1.54159     6.86941    12.59581   -74.33277
  largest force 1621.5 meV/Å
point 2
DAV:  16    -0.498038753287E+03    0.10791E-05   -0.10911E-05  4674   0.335E-02
   1 F= -.49803875E+03 E0= -.49803875E+03  d E =-.121280E-12
  in kB      -4.55404    -7.92868    -5.81814    -0.95659    -2.43739   -42.14841
  largest force 226.4 meV/Å
point 3
DAV:  16    -0.498049426940E+03   -0.35278E-06   -0.16733E-05  5032   0.423E-02
   1 F= -.49804943E+03 E0= -.49804943E+03  d E =-.322728E-35
  in kB      -7.36677    -7.28830    -7.54994    -0.13159    -0.85951   -38.29559
  largest force 161.8 meV/Å
point 4
DAV:  16    -0.498058267314E+03   -0.97258E-07   -0.13080E-05  4376   0.349E-02
   1 F= -.49805827E+03 E0= -.49805827E+03  d E =-.300880E-49
  in kB      -8.23615    -6.61833    -8.26035     1.02518     0.33967   -37.08912
  largest force 253.7 meV/Å
point 5
DAV:  15    -0.498065530983E+03    0.18887E-06   -0.76399E-06  4114   0.247E-02
   1 F= -.49806553E+03 E0= -.49806553E+03  d E =-.103261E-41
  in kB      -7.12679    -6.51225    -5.44582     0.36778     0.31151   -38.55399
  largest force 91.6 meV/Å
point 6
DAV:  14    -0.498067940678E+03    0.18735E-05   -0.18626E-05  4680   0.365E-02
   1 F= -.49806794E+03 E0= -.49806794E+03  d E =-.275411E-45
  in kB      -6.70710    -7.09318    -7.65458     0.11832    -0.09900   -37.92186
  largest force 115.5 meV/Å
point 7
DAV:  13    -0.498071579836E+03   -0.64186E-06   -0.13882E-05  4696   0.295E-02
   1 F= -.49807158E+03 E0= -.49807158E+03  d E =-.286579E-47
  in kB      -7.44663    -7.50909    -7.47111     0.30521     0.01840   -37.26967
  largest force 65.4 meV/Å
point 8
DAV:  12    -0.498072883401E+03    0.58312E-06   -0.19263E-05  5400   0.443E-02
   1 F= -.49807288E+03 E0= -.49807288E+03  d E =-.274251E-47
  in kB      -7.47484    -7.02312    -7.03561     0.50956     0.22917   -37.73545
  largest force 56.3 meV/Å
point 9
DAV:  12    -0.498074118429E+03    0.69289E-07   -0.13193E-05  4612   0.349E-02
   1 F= -.49807412E+03 E0= -.49807412E+03  d E =-.745571E-45
  in kB      -7.32069    -7.25358    -7.10231     0.36056     0.11133   -37.62926
  largest force 20.0 meV/Å
point 10
DAV:  11    -0.498074244335E+03    0.53261E-06   -0.17874E-05  5250   0.398E-02
   1 F= -.49807424E+03 E0= -.49807424E+03  d E =-.433501E-45
  in kB      -7.10938    -7.22306    -7.22373     0.25440     0.03691   -37.49554
  largest force 32.7 meV/Å
point 11
DAV:  10    -0.498074519305E+03    0.22050E-05   -0.18113E-05  5730   0.445E-02
   1 F= -.49807452E+03 E0= -.49807452E+03  d E =-.486507E-45
  in kB      -7.50902    -7.44728    -7.47486     0.33263     0.01737   -37.55176
  largest force 7.3 meV/Å
```

The last point's cell, positions and forces are:

```
  volume of cell :      564.59
      direct lattice vectors                 reciprocal lattice vectors
     8.191258313 -0.231152071  0.002007696     0.123396618  0.046837713  0.026429394
    -2.997573933  8.064423883 -0.296211248     0.003582392  0.127448193  0.057586482
    -0.378929659 -3.958505702  8.784385778     0.000092596  0.004286874  0.115774139

 POSITION                                       TOTAL-FORCE (eV/Angst)
 -----------------------------------------------------------------------------------
      3.33257      5.12206      4.35526         0.000999      0.002151      0.001246
      4.40134      2.18625      4.16206        -0.001000      0.001893     -0.000770
      1.79414      0.60855      0.02507         0.001290     -0.001588      0.001404
      0.72394      3.69170      0.20240         0.001167     -0.002211      0.000636
      2.31892     -0.63710      7.16967         0.001185      0.002116      0.000453
      2.38479      2.51706      5.96180        -0.003118      0.000029     -0.001123
      3.41481      3.45215      1.04356        -0.003386      0.002510     -0.003463
      1.75148      2.39059      3.26424        -0.003148      0.000751     -0.002751
     -0.98548      2.74480      4.37209        -0.002018      0.001806     -0.001308
     -0.11317     -0.26203      4.06060         0.001496      0.000902      0.003175
      2.12925      1.80538      8.50714        -0.003056     -0.002097     -0.001230
      4.70149      0.87747      0.34537         0.002633      0.001007      0.003418
      6.13482     -3.17363      7.39577        -0.001848      0.000442      0.004346
      5.85575     -0.20814      6.08074        -0.000473     -0.000487     -0.000337
      7.14865      0.85195      1.02965        -0.001821      0.003860     -0.003925
      5.16465     -0.44055      3.18475         0.002725     -0.000681      0.002287
      2.65741      0.08242      4.59981         0.002265      0.002135     -0.002941
      0.49390      5.04549      3.91716        -0.000139     -0.002768      0.003557
      6.12956      2.91462     -0.08389         0.001467     -0.001871      0.000123
      5.34999      6.14861      0.25696         0.001132      0.001974      0.004261
     -1.16040      2.21421      7.12311        -0.003990     -0.002867     -0.002283
     -1.47410      5.09128      5.81099        -0.003489     -0.000932      0.002467
     -0.10480      6.36537      1.05162        -0.000500     -0.002202      0.003421
     -2.18837      5.01564      3.13727        -0.000483     -0.001243      0.000194
      6.13362      1.36982      0.00270         0.003401     -0.000653     -0.000318
     -1.22615      6.93798     -0.13457        -0.000386     -0.006451     -0.003326
      2.98460     -2.96177      7.58031         0.000104     -0.002564      0.001084
      3.35646      4.42055      2.64733        -0.000725      0.001058      0.000357
      1.71541      4.80647      5.57131         0.000111      0.000115     -0.002114
      1.72831      1.35921      1.70100        -0.000545     -0.000370     -0.001546
     -0.26551     -2.97736      6.74253        -0.000465     -0.000682     -0.000595
     -0.86753     -0.11107      7.41298         0.000585      0.000227      0.000008
      3.82316      2.46250      7.46601        -0.002201     -0.000471     -0.000684
     -0.89199      1.98978      2.65453         0.000401      0.000474     -0.000928
      5.60806      2.07302      5.75169         0.000191     -0.001127      0.001786
      2.41864      6.59694      1.38891         0.000118     -0.000066      0.000668
      0.57789      2.45207      6.53199         0.002450     -0.002406     -0.000232
      4.60638      1.49181      2.28945         0.004463      0.000674      0.000615
      0.54292      4.47209      2.00693        -0.001003      0.001043      0.002397
      2.73687     -0.73674      2.90410         0.000584      0.001294     -0.000145
      0.94569     -0.52912      5.68701        -0.001629      0.003277     -0.003008
      5.99069      3.79707      1.56180         0.000088     -0.001417      0.000108
      4.12119     -0.54984      6.63297        -0.001194      0.003620     -0.000551
      0.05267     -0.97703      2.30477         0.002878      0.000495     -0.001877
      2.35750      4.07187     -0.11846         0.000127      0.003043     -0.000198
      2.77225      1.77977      4.46608         0.003191     -0.002891      0.003181
     -1.06845      4.44841      4.27815         0.003114      0.003231     -0.002899
      6.34682     -1.08239      4.47955        -0.001549     -0.002081     -0.002640
 -----------------------------------------------------------------------------------
    total drift:                                0.002323      0.014642     -0.005014
```

The levels, in eV, are:

```
on the mesh  k = 0.0000 0.0000 0.5000  highest filled 4.4234  lowest empty 5.4173
on the mesh  k = 0.0000 0.0000 0.0000  highest filled 4.3967  lowest empty 5.0413
```

The gap is 5.0413 − 4.4234 = 0.6179 eV.

Step 5:

```
point 1
DAV:  20    -0.496980822842E+03    0.13288E-05   -0.36716E-06  3432   0.223E-02
   1 F= -.49698082E+03 E0= -.49698082E+03  d E =-.637323E-17
  in kB      -2.85381    -7.90851    -2.91510     8.46976    10.57464   -78.42917
  largest force 1608.0 meV/Å
point 2
DAV:  17    -0.497313117130E+03    0.12591E-05   -0.12733E-05  4666   0.321E-02
   1 F= -.49731312E+03 E0= -.49731312E+03  d E =-.905719E-12
  in kB      -4.22897    -7.97618    -6.29050    -0.60715    -3.43364   -43.69292
  largest force 240.4 meV/Å
point 3
DAV:  17    -0.497320797856E+03   -0.72939E-06   -0.17964E-05  5080   0.344E-02
   1 F= -.49732080E+03 E0= -.49732080E+03  d E =-.505789E-44
  in kB      -6.30874    -6.70797    -8.12737    -0.41823    -2.22257   -38.41109
  largest force 269.5 meV/Å
point 4
DAV:  17    -0.497334103331E+03   -0.45961E-06   -0.14185E-05  4584   0.294E-02
   1 F= -.49733410E+03 E0= -.49733410E+03  d E =-.236581E-42
  in kB      -6.27806    -6.76127    -6.05422     0.22395    -1.61455   -43.53523
  largest force 88.4 meV/Å
point 5
DAV:  14    -0.497350342736E+03    0.31511E-06   -0.12746E-05  4568   0.241E-02
   1 F= -.49735034E+03 E0= -.49735034E+03  d E =-.113883E-47
  in kB      -7.87052    -6.92523    -7.97903     0.46933    -0.91026   -41.66508
  largest force 63.0 meV/Å
point 6
DAV:  15    -0.497360461047E+03    0.13824E-05   -0.86837E-06  4368   0.298E-02
   1 F= -.49736046E+03 E0= -.49736046E+03  d E =-.749293E-40
  in kB      -7.23009    -6.51620    -7.58287     0.42047    -0.38066   -38.73178
  largest force 76.7 meV/Å
point 7
DAV:  15    -0.497362149491E+03    0.16681E-05   -0.14963E-05  4736   0.301E-02
   1 F= -.49736215E+03 E0= -.49736215E+03  d E =-.368936E-32
  in kB      -7.22797    -6.90031    -8.14021     0.94440     0.24811   -36.01053
  largest force 85.5 meV/Å
point 8
DAV:  14    -0.497365390090E+03    0.62161E-06   -0.11351E-05  4480   0.234E-02
   1 F= -.49736539E+03 E0= -.49736539E+03  d E =-.289924E-37
  in kB      -7.79519    -7.37806    -7.56893     0.54331    -0.10296   -38.56578
  largest force 28.6 meV/Å
point 9
DAV:  13    -0.497365877183E+03    0.30275E-06   -0.14917E-05  4760   0.346E-02
   1 F= -.49736588E+03 E0= -.49736588E+03  d E =-.399176E-32
  in kB      -7.02030    -6.84472    -6.95232     0.57842     0.11329   -38.06187
  largest force 48.4 meV/Å
point 10
DAV:  12    -0.497366545283E+03    0.16679E-05   -0.65203E-06  4120   0.357E-02
   1 F= -.49736655E+03 E0= -.49736655E+03  d E =-.485541E-33
  in kB      -7.27313    -7.14383    -7.13561     0.57239     0.27765   -37.81222
  largest force 33.2 meV/Å
point 11
DAV:  12    -0.497366583975E+03   -0.17587E-05   -0.21769E-05  5554   0.215E-02
   1 F= -.49736658E+03 E0= -.49736658E+03  d E =-.845652E-34
  in kB      -7.15595    -7.19130    -7.17123     0.38988    -0.16214   -37.90914
  largest force 65.0 meV/Å
point 12
DAV:  11    -0.497367279648E+03   -0.14049E-06   -0.22971E-05  5826   0.369E-02
   1 F= -.49736728E+03 E0= -.49736728E+03  d E =-.125721E-31
  in kB      -7.57514    -7.44830    -7.44820     0.60816     0.01646   -37.83078
  largest force 20.8 meV/Å
point 13
DAV:  11    -0.497366924674E+03    0.11311E-05   -0.15385E-05  4904   0.406E-02
   1 F= -.49736692E+03 E0= -.49736692E+03  d E =-.328614E-33
  in kB      -7.50026    -7.38142    -7.29463     0.50006     0.12477   -37.97152
  largest force 36.9 meV/Å
point 14
DAV:  10    -0.497367278237E+03    0.40842E-06   -0.16259E-05  5064   0.416E-02
   1 F= -.49736728E+03 E0= -.49736728E+03  d E =-.154610E-32
  in kB      -7.42680    -7.40735    -7.39533     0.51490     0.00426   -37.84943
  largest force 12.2 meV/Å
```

The last point's cell, positions and forces are:

```
  volume of cell :      572.76
      direct lattice vectors                 reciprocal lattice vectors
     8.252860138 -0.261558635  0.007413091     0.122664125  0.047731862  0.020883596
    -3.065628732  8.094245336 -0.493724269     0.004026093  0.128738711  0.060155451
     0.104703294 -4.178198692  8.934757601     0.000120704  0.007074348  0.115229247

 POSITION                                       TOTAL-FORCE (eV/Angst)
 -----------------------------------------------------------------------------------
      3.57568      4.98093      4.15723        -0.002155     -0.000268     -0.002914
      4.75589      2.02608      4.19009        -0.000474     -0.001505     -0.000154
      1.81754      0.62859      0.08618         0.000752      0.001182     -0.000610
      0.58532      3.77328      0.06807        -0.008806      0.002276     -0.005305
      2.63385     -0.83078      7.14641         0.001224     -0.001823     -0.000280
      2.78330      2.33405      6.03731        -0.002418      0.000004     -0.006366
      3.23177      3.30867      0.85981         0.005832     -0.008398      0.006709
      2.11021      2.33485      3.35797         0.000441     -0.001273      0.003057
     -0.71212      2.58879      4.21765         0.000596      0.000855     -0.000613
      0.16417     -0.39595      4.14662        -0.000910     -0.001157     -0.003651
      2.60811      1.55949      8.56268         0.000108      0.003351      0.000835
      4.72368      0.86031      0.34739         0.001184     -0.002002     -0.001054
      6.51784     -3.26523      7.41489         0.003236     -0.000413     -0.002637
      6.19348     -0.41965      6.18597         0.003373     -0.001720     -0.000445
      7.21505      0.85294      0.83247         0.001889     -0.001063     -0.000159
      5.54077     -0.52111      3.28222        -0.003902      0.001876     -0.004266
      2.96606     -0.05313      4.58929         0.000724      0.000921      0.001216
      0.73892      4.93362      3.86192        -0.001634      0.001457     -0.003813
      6.06470      2.95697     -0.08123        -0.001596      0.003652      0.000509
      5.34057      6.21491      0.09114         0.001116     -0.000745     -0.000377
     -0.79019      2.06655      7.03891         0.003894     -0.000847      0.001933
     -1.18514      4.82139      5.81493         0.004914     -0.001861      0.001498
     -0.17464      6.36394      0.81266        -0.003238     -0.000224     -0.000723
     -1.93974      4.95298      3.16784        -0.000763      0.000254     -0.000812
      6.11068      1.40988     -0.07429        -0.005428     -0.001031      0.003472
     -1.29506      6.99154     -0.34346         0.000188      0.004294     -0.000196
      3.41986     -3.17009      7.73865        -0.001819     -0.000805      0.001048
      3.42297      4.23990      2.47102         0.001103      0.001168      0.002593
      2.01307      4.70355      5.45810        -0.001891      0.001545      0.000299
      1.88928      1.36824      1.76980         0.000402      0.000206      0.000270
      0.07101     -3.17284      6.83914         0.000881     -0.000349     -0.000031
     -0.55914     -0.26070      7.47277         0.000480     -0.001596      0.001896
      4.25185      2.27751      7.48522         0.001499     -0.001575      0.000556
     -0.72862      1.90261      2.47696         0.000992     -0.000012      0.000191
      6.01499      1.89855      5.71417         0.001269      0.000691      0.000649
      2.55289      6.53445      1.29743        -0.000843     -0.000431      0.001357
      0.96403      2.31475      6.52507        -0.002441      0.003278      0.001146
      4.83570      1.34276      2.31014         0.000042      0.000542     -0.001019
      0.59019      4.61395      1.88979         0.001965     -0.000220     -0.001436
      2.90063     -0.81251      2.88019         0.001372     -0.000708     -0.000563
      1.26056     -0.66658      5.71602        -0.000156      0.000686      0.001364
      6.05787      3.75366      1.60590         0.000156     -0.000324     -0.000994
      4.44949     -0.78802      6.67174         0.000651     -0.002244      0.000827
      0.21546     -0.95306      2.34337         0.000926      0.002649      0.003277
      2.33347     -0.11911      8.67046        -0.002555      0.000757     -0.004816
      3.12758      1.64389      4.51165        -0.000834      0.001321     -0.000650
     -0.80310      4.29411      4.23656        -0.002202     -0.000109      0.002299
      6.68416     -1.24999      4.56025         0.002857     -0.000258      0.006883
 -----------------------------------------------------------------------------------
    total drift:                               -0.010268     -0.000794      0.025097
```

The levels, in eV, are:

```
on the mesh  k = 0.3333 0.0000 0.5000  highest filled 4.2378  lowest empty 5.3384
on the mesh  k = 0.0000 0.0000 0.0000  highest filled 4.1733  lowest empty 4.8723
```

The gap is 4.8723 − 4.2378 = 0.6345 eV.

Step 6:

```
point 1
DAV:  20    -0.496270638640E+03    0.10990E-05   -0.10288E-05  4834   0.302E-02
   1 F= -.49627064E+03 E0= -.49627064E+03  d E =-.232611E-12
  in kB      -3.49536   -10.05206    -6.33046     9.13947     8.22192   -77.03514
  largest force 1556.1 meV/Å
point 2
DAV:  17    -0.496583704728E+03    0.34315E-06   -0.80549E-06  4092   0.286E-02
   1 F= -.49658370E+03 E0= -.49658370E+03  d E =-.948856E-35
  in kB      -4.66870    -6.70087    -7.19000    -0.08118    -3.01427   -44.16406
  largest force 181.2 meV/Å
point 3
DAV:  16    -0.496612588599E+03    0.13303E-05   -0.18407E-05  4840   0.440E-02
   1 F= -.49661259E+03 E0= -.49661259E+03  d E =-.455944E-32
  in kB      -6.40712    -5.71761    -7.85455    -0.41944    -2.53038   -40.62417
  largest force 199.1 meV/Å
point 4
DAV:  16    -0.496638591360E+03    0.17147E-06   -0.18903E-05  4840   0.344E-02
   1 F= -.49663859E+03 E0= -.49663859E+03  d E =-.455022E-26
  in kB      -8.63178    -4.34292    -8.81466     0.83376    -0.16852   -39.02321
  largest force 162.1 meV/Å
point 5
DAV:  16    -0.496647689634E+03   -0.28213E-06   -0.74285E-06  3904   0.278E-02
   1 F= -.49664769E+03 E0= -.49664769E+03  d E =-.445609E-25
  in kB      -9.69947    -7.17762    -8.10573     2.03839     1.27336   -38.53840
  largest force 238.3 meV/Å
point 6
DAV:  16    -0.496661968370E+03    0.71435E-06   -0.52804E-06  3592   0.257E-02
   1 F= -.49666197E+03 E0= -.49666197E+03  d E =-.712283E-21
  in kB      -8.67540    -6.78295    -6.69450     1.52714     0.68301   -36.79153
  largest force 155.4 meV/Å
point 7
DAV:  15    -0.496663192596E+03    0.95706E-06   -0.11016E-05  4288   0.311E-02
   1 F= -.49666319E+03 E0= -.49666319E+03  d E =-.345799E-22
  in kB      -6.03917    -6.25899    -6.47738    -0.15734    -0.39307   -35.51685
  largest force 283.3 meV/Å
point 8
DAV:  14    -0.496670152217E+03    0.33247E-06   -0.23426E-05  4704   0.391E-02
   1 F= -.49667015E+03 E0= -.49667015E+03  d E =-.916039E-17
  in kB      -7.67525    -7.57827    -8.18079     0.18470    -0.22731   -35.14763
  largest force 164.6 meV/Å
point 9
DAV:  15    -0.496667163689E+03    0.99673E-06   -0.10530E-05  4352   0.273E-02
   1 F= -.49666716E+03 E0= -.49666716E+03  d E =-.192052E-18
  in kB      -8.47363    -7.88662    -7.65354     1.32080     0.28751   -36.08471
  largest force 115.8 meV/Å
point 10
DAV:  14    -0.496677476120E+03    0.11942E-06   -0.48320E-06  3668   0.241E-02
   1 F= -.49667748E+03 E0= -.49667748E+03  d E =-.321681E-18
  in kB      -7.36839    -6.58258    -7.01855     0.61430     0.08760   -35.42759
  largest force 37.4 meV/Å
point 11
DAV:  12    -0.496680317260E+03   -0.31677E-06   -0.13421E-05  4602   0.354E-02
   1 F= -.49668032E+03 E0= -.49668032E+03  d E =-.136597E-17
  in kB      -7.31709    -6.53179    -7.06975     0.64641     0.07620   -35.28662
  largest force 44.0 meV/Å
point 12
DAV:  13    -0.496682174560E+03   -0.49485E-06   -0.88006E-06  4176   0.264E-02
   1 F= -.49668217E+03 E0= -.49668217E+03  d E =-.482189E-16
  in kB      -7.53769    -7.27689    -6.78406     0.72382     0.14536   -35.21436
  largest force 44.5 meV/Å
point 13
DAV:  11    -0.496682776754E+03   -0.75639E-06   -0.18391E-05  4880   0.382E-02
   1 F= -.49668278E+03 E0= -.49668278E+03  d E =-.449437E-16
  in kB      -7.54490    -7.84046    -7.41817     0.56164    -0.29030   -35.19300
  largest force 56.4 meV/Å
point 14
DAV:  12    -0.496681172325E+03    0.67164E-07   -0.64364E-06  3920   0.275E-02
   1 F= -.49668117E+03 E0= -.49668117E+03  d E =-.190229E-14
  in kB      -7.30419    -7.07205    -7.83856     0.39738    -0.42039   -34.67040
  largest force 95.9 meV/Å
point 15
DAV:  11    -0.496683737039E+03   -0.10729E-05   -0.21366E-05  5200   0.464E-02
   1 F= -.49668374E+03 E0= -.49668374E+03  d E =-.666669E-16
  in kB      -7.35843    -7.24164    -7.18243     0.64149    -0.05546   -34.98942
  largest force 23.7 meV/Å
point 16
DAV:  11    -0.496684066791E+03    0.11132E-06   -0.13988E-05  4928   0.359E-02
   1 F= -.49668407E+03 E0= -.49668407E+03  d E =-.339065E-15
  in kB      -7.05182    -6.77026    -6.97202     0.69898    -0.08395   -34.58780
  largest force 50.7 meV/Å
point 17
DAV:  10    -0.496685083948E+03    0.83909E-06   -0.23635E-05  6504   0.456E-02
   1 F= -.49668508E+03 E0= -.49668508E+03  d E =-.259315E-15
  in kB      -7.72589    -7.49527    -7.43566     0.46743    -0.18280   -34.76155
  largest force 35.6 meV/Å
point 18
DAV:   9    -0.496685417106E+03    0.10430E-05   -0.20332E-05  5906   0.416E-02
   1 F= -.49668542E+03 E0= -.49668542E+03  d E =-.101777E-15
  in kB      -6.76858    -7.02536    -6.80192     0.51532    -0.30007   -34.87463
  largest force 23.6 meV/Å
```

The last point's cell, positions and forces are:

```
  volume of cell :      587.41
      direct lattice vectors                 reciprocal lattice vectors
     8.256482943 -0.179256372  0.015094181     0.122074045  0.045414952  0.015810584
    -3.005476995  8.334430830 -0.734763379     0.002631083  0.126588377  0.064149100
     0.535653954 -4.575531713  9.007137730     0.000010060  0.010250426  0.116229572

 POSITION                                       TOTAL-FORCE (eV/Angst)
 -----------------------------------------------------------------------------------
      3.96197      5.13411      3.87830        -0.000471      0.001754      0.003764
      5.08985      1.96488      4.14732        -0.001266     -0.003669     -0.001734
      1.83476      0.68492      0.10214        -0.000323      0.000011     -0.001176
      0.44054      3.98355     -0.05338        -0.011729      0.003721     -0.008019
      2.95354     -1.19753      7.15043         0.002761     -0.007994      0.007288
      3.20454      2.19886      6.10507         0.002899     -0.000322     -0.001749
      2.97063      3.25408      0.84630         0.001635     -0.014570      0.005129
      2.42750      2.29468      3.44316        -0.000169     -0.000218      0.001076
     -0.42334      2.52924      3.92257         0.001800      0.006384     -0.000128
      0.49129     -0.50304      4.25831        -0.001153     -0.003800      0.003950
      2.63147      5.72722     -0.43793        -0.000677     -0.009567      0.000275
      4.72031      0.86394      0.34485         0.004730     -0.003442      0.000863
      6.74573     -3.47374      7.32154         0.002045      0.000270      0.005745
      6.49453     -0.57373      6.24919        -0.005225      0.008138     -0.003120
      7.25115      1.00984      0.54304         0.001332     -0.000087     -0.003602
      5.94067     -0.55765      3.29837         0.001958     -0.003912     -0.003670
      3.31167     -0.13024      4.58023         0.005192      0.000134      0.003671
      1.06869      4.90776      3.70641         0.006745      0.002387      0.013096
      5.86458      3.06317     -0.15417        -0.002994      0.003039      0.001178
      5.40926      6.65680     -0.04247        -0.003366      0.000246     -0.006656
     -0.40971      1.96087      6.83785        -0.003912     -0.000725      0.004528
     -0.88537      4.66685      5.62034         0.000630      0.000735      0.001657
     -0.07928      6.65671      0.51800        -0.000507     -0.001243      0.003747
     -1.51244      4.98205      2.92637         0.003468      0.000575      0.003505
      6.54277     -3.05337      8.81173         0.000723      0.005957      0.000836
     -1.24704      7.29441     -0.59540        -0.003615      0.019132     -0.013310
      3.74341     -3.49152      7.74129        -0.005374     -0.000803      0.000437
      3.55459      4.24853      2.31733        -0.001483     -0.000458     -0.000920
      2.36398      4.79295      5.18403        -0.007360      0.000955     -0.007642
      2.04424      1.42243      1.80013         0.002808      0.001050     -0.001109
      5.55788      4.62870      6.07818        -0.003545     -0.000239     -0.000577
     -0.27475     -0.53948      7.48156         0.004895     -0.002044      0.007173
      4.68366      2.16970      7.48351         0.001721     -0.001132      0.002929
     -0.59186      1.84453      2.20419        -0.000105      0.000551     -0.001673
      6.40804      1.90385      5.58203         0.002585     -0.000353      0.005544
      2.76225      6.62274      1.16780         0.001363      0.003215      0.003774
      1.36489      2.23708      6.45799         0.002130     -0.004210      0.000714
      5.03551      1.21852      2.28314        -0.002701      0.007139      0.007557
      0.65597      5.19859      1.72275         0.000868      0.018341     -0.012503
      3.10104     -0.74864      2.82594         0.004166     -0.011403     -0.007811
      1.63318     -0.86221      5.73948        -0.005985      0.001119     -0.004170
      6.08809      3.84013      1.51565        -0.003170     -0.002682     -0.002899
      4.76972     -1.05047      6.70207        -0.003335     -0.008040      0.003238
      0.44912     -0.71187      2.38926         0.001839      0.000179      0.003369
      2.10862      4.10820     -0.33013         0.010979      0.014964     -0.006419
      3.47909      1.56936      4.53990         0.000696     -0.000112      0.000503
     -0.46798      4.22730      4.03050        -0.009564     -0.012953     -0.002816
      7.01970     -1.33379      4.60395         0.008058     -0.006015     -0.003841
 -----------------------------------------------------------------------------------
    total drift:                                0.021586     -0.009724     -0.003895
```

The levels, in eV, are:

```
on the mesh  k = 0.3333 0.0000 0.5000  highest filled 3.9940  lowest empty 5.0994
on the mesh  k = 0.0000 0.0000 0.0000  highest filled 3.9243  lowest empty 4.6641
```

The gap is 4.6641 − 3.9940 = 0.6701 eV.

The table follows the longest of each kind of bond that the unstrained crystal has, which are the contacts within 1.2 times an atom's nearest distance and under 1 Å longer than the sum of the covalent radii, or else under 1.1 times that sum, counting only a cation's distances to anions. Together, the steps are:

| strain (%) | stress (GPa) | energy (meV/atom) | volume (Å³/atom) | space group | gap on the mesh (eV) | longest As–O (Å) | longest Cu–O (Å) | longest P–O (Å) | longest Ta–O (Å) | longest V–O (Å) |
| --- | --- | --- | --- | --- | --- | --- | --- | --- | --- | --- |
| 0.00 | 0.000 | 0.00 | 11.427 | P1 | 0.579 | 1.725 | 2.372 | 1.557 | 1.889 | 1.764 |
| 5.31 | 1.371 | 2.61 | 11.430 | P1 | 0.552 | 1.726 | 2.440 | 1.558 | 1.888 | 1.762 |
| 10.61 | 2.409 | 9.91 | 11.490 | P1 | 0.501 | 1.721 | 2.469 | 1.556 | 1.885 | 1.761 |
| 15.94 | 3.243 | 20.61 | 11.635 | P1 | 0.549 | 1.716 | 2.531 | 1.556 | 1.886 | 1.760 |
| 21.37 | 3.755 | 34.34 | 11.762 | P1 | 0.618 | 1.712 | 2.716 | 1.556 | 1.889 | 1.765 |
| 26.96 | 3.785 | 49.08 | 11.933 | P1 | 0.634 | 1.711 | 3.108 | 1.558 | 1.890 | 1.769 |
| 32.32 | 3.487 | 63.28 | 12.238 | P1 | 0.670 | 1.720 | 3.812 | 1.562 | 1.887 | 1.773 |

In the relaxed steps the other five stresses stay within 0.046 GPa of the unstrained cell's. The first step's rise in stress over its strain is 25.8 GPa, where the elastic tensor, calculated separately, gives 21.6 for a very small one. The work of a step is the mean of stress times volume at its two ends, times its logarithmic strain, summed over the components. Up to step 5 that comes to 48.7 meV per atom, against a rise in energy of 49.1.

The highest stress is 3.78 GPa, at step 5, so the peak lies at a strain between 21.4 and 32.3%. If the curve bends downwards, no step rises by more than the one before it, so the peak is at most 2 × 3.755 − 3.243 = 4.27 GPa. The strength is then 3.78 to 4.27 GPa. At step 6 the bond that has stretched most in proportion, which need not be the longest, is Cu–O, from 1.99 Å at rest to 3.81. By the last relaxed step a new bond has formed, Cu–O, from 2.45 Å at rest to 2.01, so the structure is rearranging and not only stretching. A contact that was no bond at rest counts as a new one once it comes from beyond 1.25 to within 1.15 times its atom's nearest distance at rest, or from beyond 1.5 to within 1.2, if it is then under 1 Å longer than the sum of the covalent radii.

### All the loads

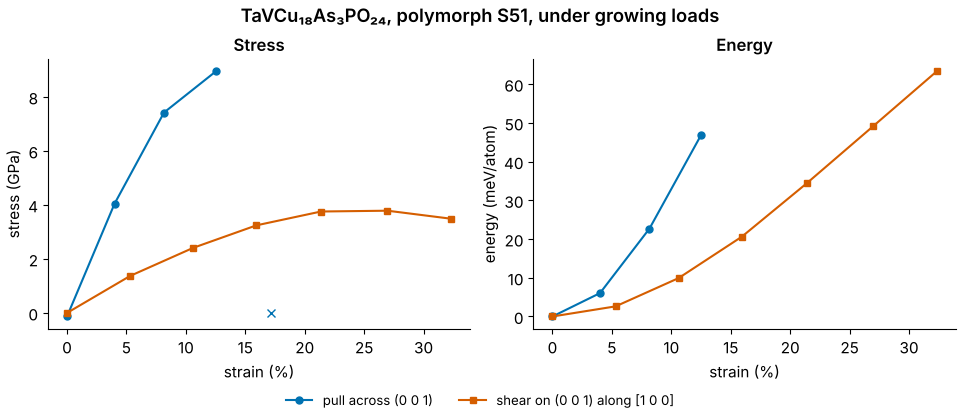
The stress (left) and the energy (right) of polymorph S51 along each load, with the other strains and the atoms relaxed at every step. A curve's peak, which lies near its highest point, is its ideal strength. A curve that ends without a peak gives only a lower bound on its strength. A cross at zero stress marks the strain of a further step, which isn't drawn since its atoms didn't settle.

In the pull across (0 0 1), the atoms were still moving when the last step stopped, with a force of 58 meV/Å. In the shear on (0 0 1) along [1 0 0], step 6 stopped short of the limits, with a force of 24 meV/Å. These strengths are for a perfect crystal at 0 K, with its symmetry kept, and along these loads alone. The weakest direction may be another, and vibrations and flaws would lower them all. Their ranges come from the steps' size alone, and leave out the k-mesh and the functional's error.
